# Simulated properties of VCo5F20, polymorph S9 (part 2 of 2)

The nominal charges in VCo5F20 are V +5, Co +3 and F -1. A structure search gave the polymorphs and their orderings their names. “The learned potential” is the interatomic potential of that search. PET-MAD and PET-OMat are open learned potentials, and are named wherever they're used. Our DFT code, like VASP, is a plane-wave DFT code. These logs supplement a report on the compound, whose other calculations supply the inputs that aren't derived here.

S9, an ordered state, as relaxed in r²SCAN+rVV10 with no U, in fractional coordinates:
P1; a 4.839, b 5.292, c 11.968, α 80.4, β 89.8, γ 89.5
V 0.568 0.741 0.591
Co 0.534 0.113 0.994
Co 0.535 0.923 0.290
Co 0.040 0.617 0.009
Co 0.044 0.411 0.312
Co 0.053 0.397 0.784
F 0.395 0.830 0.455
F 0.220 0.118 0.256
F 0.839 0.720 0.337
F 0.250 0.541 0.649
F 0.901 0.501 0.150
F 0.866 0.326 0.943
F 0.386 0.221 0.848
F 0.209 0.919 0.039
F 0.853 0.914 0.545
F 0.397 0.981 0.646
F 0.728 0.630 0.730
F 0.348 0.633 0.250
F 0.710 0.214 0.337
F 0.895 0.134 0.747
F 0.371 0.408 0.042
F 0.166 0.678 0.856
F 0.715 0.819 0.957
F 0.689 0.020 0.140
F 0.180 0.335 0.446
F 0.678 0.457 0.551
V has 6 F at 1.70–1.94 Å; Co has 5 or 6 F at 1.72–2.07 Å (uncounted ones from 2.09).
By those neighbours, no two V share an anion; the Co polyhedra share corners with one another and form sheets. All the bonds between cations and anions together form a three-dimensional network.

A calculation below may use another cell or other axes, or relax the structure again.

## Field gradients and hyperfine fields at the nuclei of VCo5F20, polymorph S9

A nucleus with a spin above 1/2 isn't spherical, so its energy depends on its direction in the gradient of the electric field at its site. That gradient is a traceless tensor, zero at a cubic site, and comes mostly from the atom's own p and d electrons close to the nucleus. It is therefore a sensitive mark of how a site is bonded. Its principal values are ordered so that |Vxx| ≤ |Vyy| ≤ |Vzz|, and it is described by Vzz and the asymmetry η = |Vxx − Vyy|/|Vzz|. The sign of Vzz means little where η is near 1.

VASP finds the tensor from the all-electron density that the PAW method rebuilds inside each atom. The structures are held as they were relaxed in r²SCAN+rVV10, and the dispersion term, which hardly touches the density, is left out here. Each run is made in r²SCAN+U and again in LAK, a meta-GGA of another design, and the difference is the error bar. Each functional has its own zero of total energy, so the two energies can't be compared. The bar shows how far a value hangs on the functional, and leaves out the error of the structure, vibrations and spin–orbit coupling. Like atoms' values are averaged. A gradient under 0.005×10²¹ V/m² is within the numerical noise, and gets no η or coupling.

The coupling C_Q = eQVzz/h sets the levels of H = h C_Q [3Iz² − I(I + 1) + η(Ix² − Iy²)]/(4I(2I − 1)), whose transitions in no magnetic field are the lines of quadrupole resonance. Nuclear constants, which are inputs: ⁵¹V, spin 7/2, Q = -52 mb; ⁵⁹Co, spin 7/2, Q = 420 mb. The usual NMR nuclei of F have no quadrupole moment, so their gradients split no NMR line.

In a magnet, the spin density at and around a nucleus gives it a field. The contact part has a share from the valence electrons and one from the core, which their exchange polarises. VASP estimates the core's share afterwards, and in PBE whatever the valence's functional. The field at an ion with a large moment also hangs strongly on how exchange is treated, so it is far less sure than the change between two meta-GGAs says. The core here is only what the PAW file freezes, so a semicore s shell that the file treats as valence counts in the valence share. The two shares have opposite signs at an ion with a large moment. The dipolar part, from the spin density round the nucleus, is a traceless tensor, of which the principal value of largest size is given. The orbital part is left out.

Polymorph S9 has the space group P1 and 26 atoms in its cell. Taken as metals: CoF3.

Spins in S9 are collinear and opposed, the lowest order found in this cell; in CoF3 are parallel (ferromagnetic), as relaxed, which need not be the lowest order. The atoms of S9 stay where they were relaxed with parallel spins, and ± leaves out relaxing them again. U − J is 3.3 eV on Co (set by HSE06's moment), in r²SCAN and LAK alike. The orbitals' filling isn't controlled, so a shell that can be filled in several ways need not be in the lowest, or in the same one in every run. There is no Hubbard U in CoF3, since metals and phases without spin get none, so a comparison between a phase with it and one without mixes two methods, which ± leaves out.

For reference, CoF3 and VF5 are relaxed in the same way and put through the same calculation, but for the U. They made up the lowest mixture of competing phases at 0 K in the learned potential of the structure search. DFT may favour another mixture, so a sample that split could hold other phases, with other spectra.

### VCo5F20, polymorph S9

Within 0.02 Å its space group is P1, and its cell of 26 atoms has these vectors in Å, which fix x, y and z: a₁ = (4.8393, 0.0018, -0.0097); a₂ = (0.0475, 5.2920, -0.0369); a₃ = (0.0607, 2.0868, 11.7846). Each atom's number in VASP's tables for this cell (a supercell has its own), its site and its fractional coordinates are:

```
  1 F1    0.39462 0.82951 0.45539
  2 F2    0.22002 0.11829 0.25603
  3 F3    0.83950 0.72037 0.33745
  4 F4    0.24989 0.54108 0.64893
  5 F5    0.90110 0.50148 0.14957
  6 F6    0.86624 0.32561 0.94339
  7 F7    0.38594 0.22101 0.84822
  8 F8    0.20888 0.91902 0.03866
  9 F9    0.85267 0.91396 0.54512
 10 F10   0.39732 0.98109 0.64596
 11 F11   0.72822 0.63015 0.73028
 12 F12   0.34796 0.63282 0.25049
 13 F13   0.70970 0.21419 0.33717
 14 F14   0.89461 0.13353 0.74709
 15 F15   0.37056 0.40804 0.04201
 16 F16   0.16583 0.67810 0.85586
 17 F17   0.71482 0.81947 0.95668
 18 F18   0.68859 0.01956 0.13977
 19 F19   0.18032 0.33517 0.44634
 20 F20   0.67791 0.45720 0.55117
 21 V1    0.56787 0.74149 0.59128
 22 Co1   0.53417 0.11326 0.99355
 23 Co2   0.53514 0.92316 0.29023
 24 Co3   0.04012 0.61680 0.00930
 25 Co4   0.04401 0.41123 0.31188
 26 Co5   0.05306 0.39661 0.78384
```

| Site | Atoms in the cell | Neighbours (within 1.2 times either atom's nearest, as they are or scaled by covalent radii, with no atom but hydrogen between; a cation among anions lists only those) |
| --- | --- | --- |
| F1 | 1 | 1 V at 1.82 Å; 1 Co at 2.07 Å |
| F2 | 1 | 2 Co at 1.84–1.97 Å |
| F3 | 1 | 2 Co at 1.85–1.97 Å |
| F4 | 1 | 1 Co at 1.92 Å; 1 V at 1.94 Å |
| F5 | 1 | 2 Co at 1.82–2.04 Å |
| F6 | 1 | 3 Co at 2.00–2.09 Å |
| F7 | 1 | 2 Co at 1.88–1.95 Å |
| F8 | 1 | 2 Co at 1.89–1.91 Å |
| F9 | 1 | 1 V at 1.70 Å |
| F10 | 1 | 1 V at 1.72 Å |
| F11 | 1 | 1 V at 1.84 Å; 1 Co at 2.03 Å |
| F12 | 1 | 2 Co at 1.92–1.95 Å |
| F13 | 1 | 2 Co at 1.93 Å |
| F14 | 1 | 1 Co at 1.72 Å |
| F15 | 1 | 2 Co at 1.92–1.94 Å |
| F16 | 1 | 2 Co at 1.91–1.93 Å |
| F17 | 1 | 2 Co at 1.89–1.94 Å |
| F18 | 1 | 2 Co at 1.89–1.94 Å |
| F19 | 1 | 1 Co at 1.72 Å |
| F20 | 1 | 1 V at 1.73 Å |
| V1 | 1 | 6 F at 1.70–1.94 Å |
| Co1 | 1 | 6 F at 1.88–2.00 Å |
| Co2 | 1 | 6 F at 1.84–2.07 Å |
| Co3 | 1 | 6 F at 1.82–2.03 Å |
| Co4 | 1 | 6 F at 1.72–2.04 Å |
| Co5 | 1 | 6 F at 1.72–2.09 Å |

The main run is in r²SCAN+U, on a 5×5×2 mesh of k-points. Its settings, its last cycles and its gradients are:

```
ENCUT = 600
LASPH = True
EDIFF = 5.199999999999999e-06
ISMEAR = 0
SIGMA = 0.03
ISPIN = 2
LDAU = True
LDAUL = -1 -1 2
LDAUU = 0.0 0.0 3.3
METAGGA = R2SCAN
LEFG = True
LHYPERFINE = True
NGYROMAG = 1 1 1

       N       E                     dE             d eps       ncg     rms          rms(c)
DAV:  49    -0.203883887889E+03   -0.13708E-04   -0.63070E-05 18592   0.289E-01    0.114E-02
DAV:  50    -0.203883897019E+03   -0.91295E-05   -0.26692E-05 13704   0.102E-01    0.121E-02
DAV:  51    -0.203883901525E+03   -0.45063E-05   -0.24377E-05 14680   0.176E-01
   1 F= -.20388390E+03 E0= -.20388390E+03  d E =-.845080E-16  mag=    -4.0002

Electric field gradients (V/A^2)
---------------------------------------------------------------------
 ion       V_xx      V_yy      V_zz      V_xy      V_xz      V_yz
---------------------------------------------------------------------
   1     -24.307   -75.648    99.954     2.124    23.473   -22.634
   2      23.833    24.001   -47.834   -94.643    12.160    12.624
   3      24.699    27.622   -52.321   -97.747    24.301    -2.269
   4      25.073   -55.617    30.544    67.890   -62.551   -42.386
   5     -44.895   -67.927   112.822     6.288   -13.676   -20.856
   6       0.678    -6.885     6.207    77.249   -43.560    15.724
   7      13.297   -54.108    40.811   -44.658    80.169   -28.255
   8      14.529    40.144   -54.673    95.577   -19.132    -2.713
   9      30.119   -22.640    -7.480    41.785   -17.881   -24.304
  10     -30.681    42.384   -11.704   -30.077     8.915    21.057
  11      11.372   -49.653    38.281   -39.149    66.998   -35.635
  12      20.207    36.598   -56.805    95.298   -10.383     2.867
  13      29.468    36.094   -65.562    94.096     4.940    14.343
  14     -21.393    45.032   -23.639    42.207    14.440    28.497
  15      16.059    38.639   -54.698   -97.530     4.578    21.354
  16     -58.071     2.035    56.036    32.520   -26.099    42.879
  17      16.713    34.047   -50.760   -96.920    17.559     6.569
  18     -37.887   -83.234   121.120    -9.035     1.763   -25.484
  19     -26.938   -36.706    63.644    -6.878    43.793    -6.152
  20     -12.884    22.947   -10.063   -40.115    -8.094    30.457
  21      18.541   -55.096    36.555    36.021    26.592   -32.512
  22      14.956    10.341   -25.298   -96.177    94.176  -120.694
  23      48.450   -11.251   -37.199  -139.511    29.859   -53.057
  24     -73.556   -75.767   149.322    32.219   -65.292   -68.162
  25     -53.128   -69.540   122.669   -25.446    92.284   -10.358
  26     -27.522    74.026   -46.504    63.031    11.440    27.232
```

For an error bar it is repeated in LAK+U, on a 5×5×2 mesh of k-points. Its settings, its last cycles and its gradients are:

```
ENCUT = 600
LASPH = True
EDIFF = 5.199999999999999e-06
ISMEAR = 0
SIGMA = 0.03
ISPIN = 2
LDAU = True
LDAUL = -1 -1 2
LDAUU = 0.0 0.0 3.3
METAGGA = LAK
LEFG = True
LHYPERFINE = True
NGYROMAG = 1 1 1

       N       E                     dE             d eps       ncg     rms          rms(c)
DAV:  49    -0.660208129414E+02   -0.67177E-05   -0.11795E-04 18224   0.337E-01    0.816E-03
DAV:  50    -0.660208283413E+02   -0.15400E-04   -0.84630E-05 18880   0.860E-02    0.487E-03
DAV:  51    -0.660208277178E+02    0.62357E-06   -0.21946E-05 14240   0.185E-01
   1 F= -.66020828E+02 E0= -.66020828E+02  d E =-.157694E-63  mag=    -4.0000

Electric field gradients (V/A^2)
---------------------------------------------------------------------
 ion       V_xx      V_yy      V_zz      V_xy      V_xz      V_yz
---------------------------------------------------------------------
   1     -23.165   -73.085    96.250     2.218    23.567   -21.742
   2      22.375    22.469   -44.844   -89.388    11.478    11.373
   3      23.173    25.879   -49.052   -92.176    23.108    -2.311
   4      24.330   -53.033    28.703    65.004   -59.029   -41.008
   5     -42.934   -63.697   106.632     5.944   -12.475   -19.755
   6       0.460    -7.034     6.574    72.630   -40.647    15.092
   7      12.733   -51.004    38.270   -41.486    76.152   -27.388
   8      13.291    37.649   -50.940    90.097   -18.038    -2.988
   9      30.658   -22.596    -8.063    41.929   -18.257   -24.338
  10     -30.021    41.715   -11.694   -30.074     8.335    21.098
  11      10.529   -48.272    37.743   -36.951    64.186   -34.435
  12      18.804    34.433   -53.237    89.807    -9.796     2.905
  13      27.484    34.285   -61.769    88.728     4.916    13.594
  14     -19.655    41.584   -21.929    39.718    12.974    26.000
  15      15.248    36.371   -51.619   -92.103     4.079    20.061
  16     -54.992     1.668    53.324    30.639   -24.522    41.513
  17      15.527    32.090   -47.617   -91.822    17.134     5.416
  18     -35.418   -78.723   114.141    -8.301     1.745   -24.690
  19     -24.944   -33.773    58.717    -6.526    40.893    -5.799
  20     -13.053    23.490   -10.436   -39.482    -8.012    30.028
  21      18.411   -54.994    36.583    35.830    26.386   -32.465
  22      12.430     2.895   -15.326   -91.379    95.696  -119.929
  23      50.729   -11.328   -39.401  -138.181    29.438   -51.372
  24     -73.202   -75.731   148.933    31.102   -66.810   -65.152
  25     -54.339   -72.952   127.292   -24.713    96.293   -11.512
  26     -27.625    75.496   -47.871    65.728    12.316    29.038
```

VASP's hyperfine couplings need a net moment, so for those the cell is run in r²SCAN with its spins parallel, as a strong field would leave them.

```
       N       E                     dE             d eps       ncg     rms          rms(c)
DAV:  48    -0.203572651780E+03   -0.33573E-05   -0.58953E-05 17032   0.186E-01    0.322E-02
DAV:  49    -0.203572669772E+03   -0.17993E-04   -0.31346E-05 14840   0.145E-01    0.279E-02
DAV:  50    -0.203572667465E+03    0.23073E-05   -0.33130E-05 14720   0.176E-01
   1 F= -.20357267E+03 E0= -.20357267E+03  d E =-.158468E-18  mag=    20.0000
```

In r²SCAN, every nucleus was given a gyromagnetic ratio of 1 MHz/T, so a coupling in MHz, times half of the cell's moment of 20.000 μB, is a field in tesla.

```
Fermi contact (isotropic) hyperfine coupling parameter (MHz)
 -------------------------------------------------------------
  ion      A_pw      A_1PS     A_1AE     A_1c      A_tot
 -------------------------------------------------------------
   1       0.091     0.091     0.431    -0.064     0.431
   2       0.425     0.425     1.311    -0.337     1.311
   3       0.412     0.411     1.323    -0.323     1.324
   4       0.163     0.163     0.629    -0.122     0.629
   5       0.446     0.445     1.237    -0.361     1.238
   6       0.329     0.329     1.354    -0.241     1.354
   7       0.401     0.401     1.279    -0.315     1.279
   8       0.394     0.393     1.296    -0.307     1.296
   9       0.008     0.008     0.020    -0.007     0.020
  10       0.009     0.009     0.019    -0.008     0.019
  11       0.104     0.104     0.468    -0.073     0.468
  12       0.338     0.338     1.140    -0.262     1.141
  13       0.349     0.349     1.173    -0.271     1.174
  14       0.653     0.653     1.114    -0.570     1.114
  15       0.375     0.374     1.214    -0.293     1.214
  16       0.424     0.424     1.105    -0.347     1.105
  17       0.395     0.394     1.230    -0.312     1.230
  18       0.402     0.401     1.267    -0.316     1.268
  19       0.663     0.663     1.148    -0.579     1.148
  20       0.005     0.005     0.007    -0.004     0.007
  21       0.013     0.013     0.093    -0.018     0.093
  22       6.383     6.382     6.949   -10.052     6.950
  23       6.374     6.372     7.056   -10.036     7.058
  24       6.367     6.365     6.867   -10.026     6.868
  25       6.283     6.282     6.984    -9.887     6.986
  26       6.236     6.235     7.251    -9.808     7.252

Dipolar hyperfine coupling parameters (MHz)
 ---------------------------------------------------------------------
  ion      A_xx      A_yy      A_zz      A_xy      A_xz      A_yz
 ---------------------------------------------------------------------
   1      -0.059    -0.102     0.161    -0.011    -0.104    -0.018
   2       0.089     0.051    -0.141    -0.283     0.058     0.047
   3       0.081     0.064    -0.144    -0.286     0.098    -0.015
   4      -0.124    -0.102     0.226     0.067    -0.152    -0.020
   5      -0.089    -0.169     0.258     0.029    -0.088    -0.050
   6      -0.000    -0.007     0.007     0.275    -0.155     0.054
   7       0.016    -0.161     0.146    -0.155     0.245    -0.043
   8       0.039     0.129    -0.167     0.317    -0.066     0.005
   9      -0.023    -0.017     0.041     0.011    -0.003    -0.008
  10      -0.017    -0.018     0.035    -0.001     0.007    -0.002
  11       0.083     0.013    -0.096    -0.140     0.067    -0.043
  12       0.085     0.130    -0.215     0.290    -0.013    -0.009
  13       0.106     0.107    -0.213     0.277     0.051     0.059
  14      -0.082     0.112    -0.030     0.094     0.053     0.107
  15       0.019     0.122    -0.140    -0.326     0.025     0.067
  16      -0.177    -0.006     0.184     0.100    -0.111     0.075
  17       0.044     0.087    -0.131    -0.311     0.040     0.059
  18      -0.093    -0.273     0.366    -0.059     0.012    -0.068
  19      -0.129    -0.148     0.277    -0.032     0.147    -0.006
  20      -0.012    -0.033     0.045     0.002     0.003    -0.000
  21      -0.003    -0.037     0.040     0.011     0.005    -0.008
  22       0.005     0.162    -0.166    -1.073     0.965    -1.037
  23       0.561     0.311    -0.871    -1.451     0.548    -0.501
  24      -0.707    -0.800     1.507     0.289    -0.825    -0.805
  25      -0.553    -0.950     1.503    -0.115     1.158    -0.266
  26      -0.435     1.283    -0.848     1.192     0.323     0.559
```

VASP's hyperfine couplings need a net moment, so for those the cell is run in LAK with its spins parallel, as a strong field would leave them.

```
       N       E                     dE             d eps       ncg     rms          rms(c)
DAV:  48    -0.657440655573E+02   -0.65763E-05   -0.13065E-05 13736   0.142E-01    0.913E-03
DAV:  49    -0.657440741941E+02   -0.86367E-05   -0.87566E-06 11832   0.913E-02    0.104E-02
DAV:  50    -0.657440722936E+02    0.19004E-05   -0.23159E-05 14320   0.163E-01
   1 F= -.65744072E+02 E0= -.65744072E+02  d E =-.242261E-16  mag=    20.0000
```

In LAK, every nucleus was given a gyromagnetic ratio of 1 MHz/T, so a coupling in MHz, times half of the cell's moment of 20.000 μB, is a field in tesla.

```
Fermi contact (isotropic) hyperfine coupling parameter (MHz)
 -------------------------------------------------------------
  ion      A_pw      A_1PS     A_1AE     A_1c      A_tot
 -------------------------------------------------------------
   1       0.094     0.094     0.450    -0.065     0.450
   2       0.428     0.428     1.411    -0.333     1.412
   3       0.416     0.415     1.423    -0.321     1.423
   4       0.165     0.165     0.662    -0.122     0.663
   5       0.452     0.452     1.364    -0.359     1.365
   6       0.334     0.333     1.411    -0.242     1.412
   7       0.404     0.403     1.364    -0.312     1.364
   8       0.391     0.390     1.362    -0.300     1.363
   9       0.008     0.008     0.019    -0.006     0.019
  10       0.009     0.009     0.020    -0.008     0.020
  11       0.106     0.106     0.486    -0.075     0.486
  12       0.334     0.334     1.194    -0.255     1.195
  13       0.347     0.347     1.234    -0.265     1.235
  14       0.652     0.652     1.266    -0.561     1.267
  15       0.371     0.370     1.277    -0.285     1.277
  16       0.430     0.430     1.219    -0.347     1.219
  17       0.393     0.393     1.307    -0.305     1.308
  18       0.403     0.402     1.353    -0.312     1.353
  19       0.662     0.662     1.301    -0.568     1.301
  20       0.004     0.004     0.004    -0.004     0.004
  21       0.010     0.010     0.091    -0.014     0.091
  22       6.512     6.506     7.493   -10.244     7.499
  23       6.505     6.499     7.609   -10.231     7.615
  24       6.496     6.490     7.430   -10.218     7.436
  25       6.413     6.407     7.575   -10.078     7.581
  26       6.370     6.363     7.782   -10.005     7.788

Dipolar hyperfine coupling parameters (MHz)
 ---------------------------------------------------------------------
  ion      A_xx      A_yy      A_zz      A_xy      A_xz      A_yz
 ---------------------------------------------------------------------
   1      -0.060    -0.104     0.164    -0.010    -0.106    -0.019
   2       0.089     0.056    -0.145    -0.290     0.058     0.046
   3       0.080     0.068    -0.148    -0.293     0.097    -0.015
   4      -0.120    -0.104     0.224     0.067    -0.152    -0.024
   5      -0.096    -0.175     0.270     0.030    -0.083    -0.054
   6      -0.001    -0.010     0.010     0.276    -0.155     0.055
   7       0.020    -0.164     0.144    -0.155     0.249    -0.051
   8       0.039     0.130    -0.170     0.318    -0.065     0.002
   9      -0.023    -0.017     0.040     0.010    -0.004    -0.008
  10      -0.018    -0.018     0.035    -0.001     0.007    -0.002
  11       0.084     0.011    -0.095    -0.141     0.067    -0.043
  12       0.085     0.131    -0.216     0.292    -0.016    -0.008
  13       0.106     0.109    -0.214     0.280     0.047     0.059
  14      -0.080     0.120    -0.040     0.106     0.051     0.106
  15       0.021     0.124    -0.146    -0.327     0.025     0.067
  16      -0.182    -0.004     0.186     0.100    -0.108     0.086
  17       0.046     0.090    -0.135    -0.314     0.045     0.054
  18      -0.092    -0.276     0.368    -0.055     0.013    -0.072
  19      -0.127    -0.154     0.281    -0.032     0.155    -0.009
  20      -0.012    -0.033     0.044     0.002     0.003     0.000
  21      -0.003    -0.036     0.039     0.010     0.005    -0.008
  22      -0.012     0.112    -0.099    -1.064     1.000    -1.062
  23       0.605     0.286    -0.890    -1.469     0.564    -0.504
  24      -0.716    -0.814     1.531     0.286    -0.847    -0.802
  25      -0.561    -0.975     1.535    -0.112     1.184    -0.268
  26      -0.439     1.304    -0.864     1.214     0.330     0.577
```

At Co1, atom 22 of the table, the tensor's principal values are -77.61, -130.47 and 208.08 V/Å². As 1 V/Å² is 10²⁰ V/m², Vzz = 20.808×10²¹ V/m², and η = |-7.761 − (-13.047)|/20.808 = 0.25. Its coupling is C_Q = eQVzz/h = 0.02418 × (420) × (20.808) = 211.316 MHz.

| Site | Atoms | Vzz (10²¹ V/m²) | η |
| --- | --- | --- | --- |
| F1 | 1 | +10.687 ± 0.364 | 0.48 ± <0.01 |
| F2 | 1 | +11.856 ± 0.675 | 0.35 ± <0.01 |
| F3 | 1 | +12.589 ± 0.726 | 0.28 ± <0.01 |
| F4 | 1 | +12.432 ± 0.583 | 0.52 ± <0.01 |
| F5 | 1 | +11.647 ± 0.645 | 0.22 ± 0.01 |
| F6 | 1 | -9.742 ± 0.563 | 0.66 ± 0.01 |
| F7 | 1 | +12.286 ± 0.645 | 0.27 ± 0.02 |
| F8 | 1 | +12.497 ± 0.739 | 0.23 ± <0.01 |
| F9 | 1 | +6.389 ± 0.061 | 0.57 ± 0.02 |
| F10 | 1 | +5.741 ± 0.041 | 0.69 ± 0.01 |
| F11 | 1 | +11.035 ± 0.435 | 0.25 ± <0.01 |
| F12 | 1 | +12.419 ± 0.730 | 0.18 ± <0.01 |
| F13 | 1 | +12.791 ± 0.728 | 0.11 ± <0.01 |
| F14 | 1 | +7.579 ± 0.552 | 0.11 ± 0.01 |
| F15 | 1 | +12.646 ± 0.705 | 0.30 ± <0.01 |
| F16 | 1 | -8.501 ± 0.445 | 0.89 ± 0.02 |
| F17 | 1 | +12.297 ± 0.662 | 0.33 ± <0.01 |
| F18 | 1 | +12.430 ± 0.700 | 0.41 ± <0.01 |
| F19 | 1 | +8.193 ± 0.599 | 0.13 ± 0.01 |
| F20 | 1 | +6.165 ± 0.051 | 0.40 ± 0.01 |
| V1 | 1 | -8.337 ± 0.026 | 0.34 ± <0.01 |
| Co1 | 1 | +20.808 ± 0.326 | 0.25 ± 0.01 |
| Co2 | 1 | +17.638 ± 0.083 | 0.48 ± 0.02 |
| Co3 | 1 | +18.798 ± 0.120 | 0.14 ± 0.01 |
| Co4 | 1 | +16.386 ± 0.669 | 0.27 ± 0.02 |
| Co5 | 1 | +10.976 ± 0.386 | 0.06 ± <0.01 |

| Site | Nucleus | C_Q (MHz) | Lines with no applied or hyperfine field (MHz) |
| --- | --- | --- | --- |
| V1 | ⁵¹V | +10.48 ± 0.03 | 1.02, 1.43, 2.22 |
| Co1 | ⁵⁹Co | +211.3 ± 3.3 | 18.3, 29.3, 45.0 |
| Co2 | ⁵⁹Co | +179.1 ± 0.8 | 20.6, 23.7, 37.5 |
| Co3 | ⁵⁹Co | +190.9 ± 1.2 | 14.6, 27.0, 40.8 |
| Co4 | ⁵⁹Co | +166.4 ± 6.8 | 14.7, 23.0, 35.4 |
| Co5 | ⁵⁹Co | +111.5 ± 3.9 | 8.1, 15.9, 23.9 |

A contact field is the valence coupling A_tot and the core's A_1c together. The table's values are r²SCAN's, but for its last column. At Co1 the field is (6.950 + (-10.052)) × 10.000 = -31.02 T. A negative field opposes the cell's net magnetic moment. Moments are those inside a sphere round each atom.

| Site | Moment (μB) | Valence part (T) | Core part (T) | Contact field (T) | Largest dipolar part (T) | Contact field in LAK (T) |
| --- | --- | --- | --- | --- | --- | --- |
| F1 | +0.038 | +4.31 | -0.64 | +3.67 ± 0.18 | +2.03 | +3.85 |
| F2 | +0.188 | +13.11 | -3.37 | +9.74 ± 1.05 | +3.54 | +10.79 |
| F3 | +0.181 | +13.24 | -3.23 | +10.01 ± 1.01 | +3.71 | +11.02 |
| F4 | +0.070 | +6.29 | -1.22 | +5.07 ± 0.34 | +2.87 | +5.41 |
| F5 | +0.199 | +12.38 | -3.61 | +8.77 ± 1.29 | +2.86 | +10.06 |
| F6 | +0.139 | +13.54 | -2.41 | +11.13 ± 0.57 | -3.42 | +11.70 |
| F7 | +0.177 | +12.79 | -3.15 | +9.64 ± 0.88 | +3.67 | +10.52 |
| F8 | +0.173 | +12.96 | -3.07 | +9.89 ± 0.74 | +4.07 | +10.63 |
| F9 | +0.004 | +0.20 | -0.07 | +0.13 ± <0.01 | +0.42 | +0.13 |
| F10 | +0.004 | +0.19 | -0.08 | +0.11 ± 0.01 | +0.36 | +0.12 |
| F11 | +0.043 | +4.68 | -0.73 | +3.95 ± 0.16 | +2.13 | +4.11 |
| F12 | +0.148 | +11.41 | -2.62 | +8.79 ± 0.61 | +3.99 | +9.40 |
| F13 | +0.153 | +11.74 | -2.71 | +9.03 ± 0.67 | +3.93 | +9.70 |
| F14 | +0.302 | +11.14 | -5.70 | +5.44 ± 1.62 | +2.09 | +7.06 |
| F15 | +0.165 | +12.14 | -2.93 | +9.21 ± 0.71 | +4.03 | +9.92 |
| F16 | +0.189 | +11.05 | -3.47 | +7.58 ± 1.14 | -2.62 | +8.72 |
| F17 | +0.175 | +12.30 | -3.12 | +9.18 ± 0.85 | +3.78 | +10.03 |
| F18 | +0.177 | +12.68 | -3.16 | +9.52 ± 0.89 | +3.74 | +10.41 |
| F19 | +0.307 | +11.48 | -5.79 | +5.69 ± 1.64 | +3.25 | +7.33 |
| F20 | +0.002 | +0.07 | -0.04 | +0.03 ± 0.03 | +0.45 | +0.00 |
| V1 | +0.008 | +0.93 | -0.18 | +0.75 ± 0.02 | -0.41 | +0.77 |
| Co1 | +3.118 | +69.50 | -100.52 | -31.02 ± 3.57 | +20.61 | -27.45 |
| Co2 | +3.114 | +70.58 | -100.36 | -29.78 ± 3.62 | +20.79 | -26.16 |
| Co3 | +3.110 | +68.68 | -100.26 | -31.58 ± 3.76 | +20.38 | -27.82 |
| Co4 | +3.069 | +69.86 | -98.87 | -29.01 ± 4.04 | +20.51 | -24.97 |
| Co5 | +3.047 | +72.52 | -98.08 | -25.56 ± 3.39 | +20.37 | -22.17 |

### CoF3, a competing phase

Within 0.02 Å its space group is R-3c, and its cell of 8 atoms has these vectors in Å, which fix x, y and z: a₁ = (-2.4513, 4.2457, 0.0000); a₂ = (2.4513, 4.2457, 0.0000); a₃ = (-2.4513, -1.4152, -4.3389). Each atom's number in VASP's tables for this cell (a supercell has its own), its site and its fractional coordinates are:

```
  1 F1    0.89097 0.50000 0.25000
  2 F1    0.60903 0.14097 0.25000
  3 F1    0.25000 0.85903 0.25000
  4 F1    0.10903 0.50000 0.75000
  5 F1    0.39097 0.85903 0.75000
  6 F1    0.75000 0.14097 0.75000
  7 Co1   0.50000 0.00000 0.50000
  8 Co1   0.00000 0.00000 0.00000
```

| Site | Atoms in the cell | Neighbours (within 1.2 times either atom's nearest, as they are or scaled by covalent radii, with no atom but hydrogen between; a cation among anions lists only those) |
| --- | --- | --- |
| F1 | 6 | 2 Co at 1.91 Å |
| Co1 | 2 | 6 F at 1.91 Å |

The main run is in r²SCAN, on a 10×12×10 mesh of k-points. Its settings, its last cycles and its gradients are:

```
ENCUT = 600
LASPH = True
EDIFF = 1.6e-06
ISMEAR = 0
SIGMA = 0.1
ISPIN = 2
METAGGA = R2SCAN
LEFG = True
LHYPERFINE = True
NGYROMAG = 1 1

       N       E                     dE             d eps       ncg     rms          rms(c)
DAV:  20    -0.641583318977E+02    0.31742E-05   -0.12283E-05113118   0.231E-01    0.683E-03
DAV:  21    -0.641583373565E+02   -0.54587E-05   -0.44089E-06 83912   0.117E-01    0.299E-03
DAV:  22    -0.641583388617E+02   -0.15052E-05   -0.30391E-06 87416   0.631E-02
   1 F= -.64158339E+02 E0= -.64156051E+02  d E =-.457536E-02  mag=     8.0000

Electric field gradients (V/A^2)
---------------------------------------------------------------------
 ion       V_xx      V_yy      V_zz      V_xy      V_xz      V_yz
---------------------------------------------------------------------
   1      18.275   -12.859    -5.417    26.996   -83.231   -48.051
   2     -28.472    33.887    -5.415     0.006     0.003    96.121
   3      18.280   -12.863    -5.416   -26.984    83.239   -48.052
   4      18.275   -12.859    -5.417    26.996   -83.231   -48.051
   5     -28.472    33.887    -5.415     0.006     0.003    96.121
   6      18.280   -12.863    -5.416   -26.984    83.239   -48.052
   7      96.192    96.175  -192.367    -0.001    -0.009    -0.002
   8      96.192    96.176  -192.367    -0.001    -0.009    -0.002
```

For an error bar it is repeated in LAK, on a 10×12×10 mesh of k-points. Its settings, its last cycles and its gradients are:

```
ENCUT = 600
LASPH = True
EDIFF = 1.6e-06
ISMEAR = 0
SIGMA = 0.1
ISPIN = 2
METAGGA = LAK
LEFG = True
LHYPERFINE = True
NGYROMAG = 1 1

       N       E                     dE             d eps       ncg     rms          rms(c)
DAV:  26    -0.172001475487E+02    0.19769E-05   -0.82789E-07 84624   0.274E-02    0.182E-03
DAV:  27    -0.172001491599E+02   -0.16112E-05   -0.36753E-07 77072   0.238E-02    0.127E-03
DAV:  28    -0.172001478103E+02    0.13496E-05   -0.34595E-07 75512   0.309E-02
   1 F= -.17200148E+02 E0= -.17184294E+02  d E =-.317077E-01  mag=     8.0000

Electric field gradients (V/A^2)
---------------------------------------------------------------------
 ion       V_xx      V_yy      V_zz      V_xy      V_xz      V_yz
---------------------------------------------------------------------
   1      21.078   -17.328    -3.750    33.286   -62.245   -35.935
   2     -36.566    40.315    -3.749     0.005     0.001    71.883
   3      21.081   -17.331    -3.751   -33.276    62.248   -35.936
   4      21.078   -17.328    -3.750    33.286   -62.245   -35.935
   5     -36.566    40.315    -3.749     0.005     0.001    71.883
   6      21.081   -17.331    -3.751   -33.276    62.248   -35.936
   7       0.389     0.371    -0.760    -0.001    -0.009    -0.002
   8       0.389     0.371    -0.760    -0.001    -0.009    -0.002
```

In r²SCAN, every nucleus was given a gyromagnetic ratio of 1 MHz/T, so a coupling in MHz, times half of the cell's moment of 8.000 μB, is a field in tesla.

```
Fermi contact (isotropic) hyperfine coupling parameter (MHz)
 -------------------------------------------------------------
  ion      A_pw      A_1PS     A_1AE     A_1c      A_tot
 -------------------------------------------------------------
   1       1.216     1.215     3.666    -0.968     3.667
   2       1.216     1.215     3.666    -0.968     3.667
   3       1.216     1.215     3.666    -0.968     3.667
   4       1.216     1.215     3.666    -0.968     3.667
   5       1.216     1.215     3.666    -0.968     3.667
   6       1.216     1.215     3.666    -0.968     3.667
   7      15.464    15.460    16.912   -24.315    16.916
   8      15.464    15.460    16.912   -24.315    16.916

Dipolar hyperfine coupling parameters (MHz)
 ---------------------------------------------------------------------
  ion      A_xx      A_yy      A_zz      A_xy      A_xz      A_yz
 ---------------------------------------------------------------------
   1       0.104    -0.071    -0.033     0.152    -0.779    -0.450
   2      -0.159     0.192    -0.033    -0.000    -0.000     0.899
   3       0.104    -0.071    -0.033    -0.152     0.779    -0.450
   4       0.104    -0.071    -0.033     0.152    -0.779    -0.450
   5      -0.159     0.192    -0.033    -0.000    -0.000     0.899
   6       0.104    -0.071    -0.033    -0.152     0.779    -0.450
   7       2.096     2.095    -4.191    -0.000    -0.000    -0.000
   8       2.096     2.095    -4.191    -0.000    -0.000    -0.000
```

In LAK, every nucleus was given a gyromagnetic ratio of 1 MHz/T, so a coupling in MHz, times half of the cell's moment of 8.000 μB, is a field in tesla.

```
Fermi contact (isotropic) hyperfine coupling parameter (MHz)
 -------------------------------------------------------------
  ion      A_pw      A_1PS     A_1AE     A_1c      A_tot
 -------------------------------------------------------------
   1       1.281     1.279     4.063    -1.008     4.065
   2       1.281     1.279     4.063    -1.008     4.065
   3       1.281     1.279     4.063    -1.008     4.065
   4       1.281     1.279     4.063    -1.008     4.065
   5       1.281     1.279     4.063    -1.008     4.065
   6       1.281     1.279     4.063    -1.008     4.065
   7      15.838    15.815    20.761   -24.817    20.783
   8      15.838    15.815    20.761   -24.817    20.783

Dipolar hyperfine coupling parameters (MHz)
 ---------------------------------------------------------------------
  ion      A_xx      A_yy      A_zz      A_xy      A_xz      A_yz
 ---------------------------------------------------------------------
   1       0.161    -0.183     0.022     0.298    -0.518    -0.299
   2      -0.356     0.333     0.022    -0.000    -0.000     0.598
   3       0.161    -0.183     0.022    -0.298     0.518    -0.299
   4       0.161    -0.183     0.022     0.298    -0.518    -0.299
   5      -0.356     0.333     0.022    -0.000    -0.000     0.598
   6       0.161    -0.183     0.022    -0.298     0.518    -0.299
   7       0.039     0.039    -0.079    -0.000    -0.000    -0.000
   8       0.039     0.039    -0.079    -0.000    -0.000    -0.000
```

At Co1, atom 7 of the table, the tensor's principal values are 96.18, 96.19 and -192.37 V/Å². As 1 V/Å² is 10²⁰ V/m², Vzz = -19.237×10²¹ V/m², and η = |9.618 − (9.619)|/19.237 = 0.00. Its coupling is C_Q = eQVzz/h = 0.02418 × (420) × (-19.237) = -195.359 MHz.

| Site | Atoms | Vzz (10²¹ V/m²) | η |
| --- | --- | --- | --- |
| F1 | 6 | +11.233 ± 1.887 | 0.49 ± 0.28 |
| Co1 | 2 | -19.237 ± 19.161 | 0.00 ± 0.02 |

| Site | Nucleus | C_Q (MHz) | Lines with no applied or hyperfine field (MHz) |
| --- | --- | --- | --- |
| Co1 | ⁵⁹Co | -195.4 ± 194.6 | 14.0, 27.9, 41.9 |

A contact field is the valence coupling A_tot and the core's A_1c together. The table's values are r²SCAN's, but for its last column. At Co1 the field is (16.916 + (-24.315)) × 4.000 = -29.60 T. A negative field opposes the cell's net magnetic moment. Moments are those inside a sphere round each atom.

| Site | Moment (μB) | Valence part (T) | Core part (T) | Contact field (T) | Largest dipolar part (T) | Contact field in LAK (T) |
| --- | --- | --- | --- | --- | --- | --- |
| F1 | +0.224 | +14.67 | -3.87 | +10.80 ± 1.43 | +3.94 | +12.23 |
| Co1 | +3.149 | +67.66 | -97.26 | -29.60 ± 13.46 | -16.76 | -16.14 |

### VF5, a competing phase

Within 0.02 Å its space group is Pnma, and its cell of 48 atoms has these vectors in Å, which fix x, y and z: a₁ = (0.0000, -5.3652, 0.0000); a₂ = (-7.3334, 0.0000, 0.0000); a₃ = (0.0000, 0.0000, -15.7749). Each atom's number in VASP's tables for this cell (a supercell has its own), its site and its fractional coordinates are:

```
  1 F1    0.98657 0.10827 0.87783
  2 F1    0.48657 0.89173 0.12217
  3 F1    0.51343 0.60827 0.62217
  4 F1    0.01343 0.39173 0.37783
  5 F1    0.01343 0.89173 0.12217
  6 F1    0.51343 0.10827 0.87783
  7 F1    0.48657 0.39173 0.37783
  8 F1    0.98657 0.60827 0.62217
  9 F2    0.25000 0.25854 0.53678
 10 F2    0.75000 0.74146 0.46322
 11 F2    0.25000 0.75854 0.96322
 12 F2    0.75000 0.24146 0.03678
 13 F3    0.25000 0.02111 0.72271
 14 F3    0.75000 0.97889 0.27729
 15 F3    0.25000 0.52111 0.77729
 16 F3    0.75000 0.47889 0.22271
 17 F4    0.01313 0.97224 0.58410
 18 F4    0.51313 0.02776 0.41590
 19 F4    0.48687 0.47224 0.91590
 20 F4    0.98687 0.52776 0.08410
 21 F4    0.98687 0.02776 0.41590
 22 F4    0.48687 0.97224 0.58410
 23 F4    0.51313 0.52776 0.08410
 24 F4    0.01313 0.47224 0.91590
 25 F5    0.00096 0.27180 0.66792
 26 F5    0.50096 0.72820 0.33208
 27 F5    0.49904 0.77180 0.83208
 28 F5    0.99904 0.22820 0.16792
 29 F5    0.99904 0.72820 0.33208
 30 F5    0.49904 0.27180 0.66792
 31 F5    0.50096 0.22820 0.16792
 32 F5    0.00096 0.77180 0.83208
 33 F6    0.75000 0.35529 0.54324
 34 F6    0.25000 0.64471 0.45676
 35 F6    0.75000 0.85529 0.95676
 36 F6    0.25000 0.14471 0.04324
 37 F7    0.75000 0.48043 0.75065
 38 F7    0.25000 0.51957 0.24935
 39 F7    0.75000 0.98043 0.74935
 40 F7    0.25000 0.01957 0.25065
 41 V1    0.25000 0.03993 0.14157
 42 V1    0.75000 0.96007 0.85843
 43 V1    0.25000 0.53993 0.35843
 44 V1    0.75000 0.46007 0.64157
 45 V2    0.75000 0.39481 0.12052
 46 V2    0.25000 0.60519 0.87948
 47 V2    0.75000 0.89481 0.37948
 48 V2    0.25000 0.10519 0.62052
```

| Site | Atoms in the cell | Neighbours (within 1.2 times either atom's nearest, as they are or scaled by covalent radii, with no atom but hydrogen between; a cation among anions lists only those) |
| --- | --- | --- |
| F1 | 8 | 1 V at 1.70 Å |
| F2 | 4 | 1 V at 1.73 Å |
| F3 | 4 | 1 V at 1.73 Å |
| F4 | 8 | 1 V at 1.70 Å |
| F5 | 8 | 2 V at 1.96–1.97 Å |
| F6 | 4 | 1 V at 1.73 Å |
| F7 | 4 | 1 V at 1.73 Å |
| V1 | 4 | 6 F at 1.70–1.97 Å |
| V2 | 4 | 6 F at 1.70–1.96 Å |

The main run is in r²SCAN, on a 5×3×2 mesh of k-points. Its settings, its last cycles and its gradients are:

```
ENCUT = 600
LASPH = True
EDIFF = 9.6e-06
ISMEAR = 0
SIGMA = 0.03
METAGGA = R2SCAN
LEFG = True

       N       E                     dE             d eps       ncg     rms          rms(c)
DAV:   9    -0.393596923741E+03    0.90357E-04   -0.10466E-04  6728   0.138E-01    0.577E-02
DAV:  10    -0.393596888110E+03    0.35631E-04   -0.23426E-04  7560   0.122E-01    0.132E-02
DAV:  11    -0.393596894951E+03   -0.68409E-05   -0.91427E-05  5928   0.604E-02
   1 F= -.39359689E+03 E0= -.39359689E+03  d E =-.267611E-22

Electric field gradients (V/A^2)
---------------------------------------------------------------------
 ion       V_xx      V_yy      V_zz      V_xy      V_xz      V_yz
---------------------------------------------------------------------
   1      16.807    20.933   -37.741    45.268    14.578    13.205
   2      16.807    20.933   -37.741   -45.268    14.578   -13.205
   3      16.807    20.933   -37.741   -45.268   -14.578    13.205
   4      16.807    20.933   -37.741    45.268   -14.578   -13.205
   5      16.807    20.933   -37.741    45.268    14.578    13.205
   6      16.807    20.933   -37.741   -45.268    14.578   -13.205
   7      16.807    20.933   -37.741   -45.268   -14.578    13.205
   8      16.807    20.933   -37.741    45.268   -14.578   -13.205
   9     -22.555   -31.804    54.360     0.000   -48.347     0.000
  10     -22.555   -31.804    54.360     0.000   -48.347     0.000
  11     -22.555   -31.804    54.360    -0.000    48.347     0.000
  12     -22.555   -31.804    54.360    -0.000    48.347    -0.000
  13      -3.393   -32.163    35.556     0.000   -57.159    -0.000
  14      -3.393   -32.163    35.556     0.000   -57.159    -0.000
  15      -3.393   -32.163    35.556    -0.000    57.159    -0.000
  16      -3.393   -32.163    35.556    -0.000    57.159     0.000
  17       5.388    21.533   -26.921    39.995    27.639    23.849
  18       5.388    21.533   -26.921   -39.995    27.639   -23.849
  19       5.388    21.533   -26.921   -39.995   -27.639    23.849
  20       5.388    21.533   -26.921    39.995   -27.639   -23.849
  21       5.388    21.533   -26.921    39.995    27.639    23.849
  22       5.388    21.533   -26.921   -39.995    27.639   -23.849
  23       5.388    21.533   -26.921   -39.995   -27.639    23.849
  24       5.388    21.533   -26.921    39.995   -27.639   -23.849
  25      21.975    49.798   -71.773   -86.793    12.097   -11.408
  26      21.975    49.798   -71.773    86.793    12.097    11.408
  27      21.975    49.798   -71.773    86.793   -12.097   -11.408
  28      21.975    49.798   -71.773   -86.793   -12.097    11.408
  29      21.975    49.798   -71.773   -86.793    12.097   -11.408
  30      21.975    49.798   -71.773    86.793    12.097    11.408
  31      21.975    49.798   -71.773    86.793   -12.097   -11.408
  32      21.975    49.798   -71.773   -86.793   -12.097    11.408
  33     -42.904   -31.932    74.836    -0.000    25.648     0.000
  34     -42.904   -31.932    74.836     0.000    25.648    -0.000
  35     -42.904   -31.932    74.836    -0.000   -25.648     0.000
  36     -42.904   -31.932    74.836     0.000   -25.648     0.000
  37     -33.239   -33.606    66.845    -0.000    39.243     0.000
  38     -33.239   -33.606    66.845     0.000    39.243     0.000
  39     -33.239   -33.606    66.845    -0.000   -39.243    -0.000
  40     -33.239   -33.606    66.845    -0.000   -39.243    -0.000
  41      34.515    28.504   -63.019    -0.000    29.459     0.000
  42      34.515    28.504   -63.019     0.000    29.459     0.000
  43      34.515    28.504   -63.019     0.000   -29.459     0.000
  44      34.515    28.504   -63.019    -0.000   -29.459    -0.000
  45      12.889    27.633   -40.522    -0.000   -50.008     0.000
  46      12.889    27.633   -40.522     0.000   -50.008     0.000
  47      12.889    27.633   -40.522     0.000    50.008    -0.000
  48      12.889    27.633   -40.522    -0.000    50.008     0.000
```

For an error bar it is repeated in LAK, on a 5×3×2 mesh of k-points. Its settings, its last cycles and its gradients are:

```
ENCUT = 600
LASPH = True
EDIFF = 9.6e-06
ISMEAR = 0
SIGMA = 0.03
METAGGA = LAK
LEFG = True

       N       E                     dE             d eps       ncg     rms          rms(c)
DAV:  10    -0.222221387074E+03    0.11249E-03   -0.69705E-04  9080   0.171E-01    0.230E-02
DAV:  11    -0.222221415640E+03   -0.28566E-04   -0.25162E-04  6400   0.800E-02    0.226E-02
DAV:  12    -0.222221419077E+03   -0.34367E-05   -0.15418E-05  3560   0.540E-02
   1 F= -.22222142E+03 E0= -.22222142E+03  d E =-.504358E-36

Electric field gradients (V/A^2)
---------------------------------------------------------------------
 ion       V_xx      V_yy      V_zz      V_xy      V_xz      V_yz
---------------------------------------------------------------------
   1      16.573    21.031   -37.604    45.420    14.455    13.389
   2      16.573    21.031   -37.604   -45.420    14.455   -13.389
   3      16.573    21.031   -37.604   -45.420   -14.455    13.389
   4      16.573    21.031   -37.604    45.420   -14.455   -13.389
   5      16.573    21.031   -37.604    45.420    14.455    13.389
   6      16.573    21.031   -37.604   -45.420    14.455   -13.389
   7      16.573    21.031   -37.604   -45.420   -14.455    13.389
   8      16.573    21.031   -37.604    45.420   -14.455   -13.389
   9     -21.085   -32.149    53.234     0.000   -47.593     0.000
  10     -21.085   -32.149    53.234     0.000   -47.593     0.000
  11     -21.085   -32.149    53.234     0.000    47.593     0.000
  12     -21.085   -32.149    53.234    -0.000    47.593    -0.000
  13      -3.313   -32.773    36.086     0.000   -55.818     0.000
  14      -3.313   -32.773    36.086     0.000   -55.818    -0.000
  15      -3.313   -32.773    36.086    -0.000    55.818    -0.000
  16      -3.313   -32.773    36.086    -0.000    55.818     0.000
  17       5.164    21.642   -26.807    40.053    27.333    24.000
  18       5.164    21.642   -26.807   -40.053    27.333   -24.000
  19       5.164    21.642   -26.807   -40.053   -27.333    24.000
  20       5.164    21.642   -26.807    40.053   -27.333   -24.000
  21       5.164    21.642   -26.807    40.053    27.333    24.000
  22       5.164    21.642   -26.807   -40.053    27.333   -24.000
  23       5.164    21.642   -26.807   -40.053   -27.333    24.000
  24       5.164    21.642   -26.807    40.053   -27.333   -24.000
  25      21.072    47.786   -68.857   -82.238    11.574   -10.855
  26      21.072    47.786   -68.857    82.238    11.574    10.855
  27      21.072    47.786   -68.857    82.238   -11.574   -10.855
  28      21.072    47.786   -68.857   -82.238   -11.574    10.855
  29      21.072    47.786   -68.857   -82.238    11.574   -10.855
  30      21.072    47.786   -68.857    82.238    11.574    10.855
  31      21.072    47.786   -68.857    82.238   -11.574   -10.855
  32      21.072    47.786   -68.857   -82.238   -11.574    10.855
  33     -41.112   -32.372    73.485    -0.000    25.526     0.000
  34     -41.112   -32.372    73.485    -0.000    25.526    -0.000
  35     -41.112   -32.372    73.485    -0.000   -25.526     0.000
  36     -41.112   -32.372    73.485     0.000   -25.526     0.000
  37     -32.243   -34.263    66.506     0.000    37.869     0.000
  38     -32.243   -34.263    66.506     0.000    37.869    -0.000
  39     -32.243   -34.263    66.506    -0.000   -37.869    -0.000
  40     -32.243   -34.263    66.506    -0.000   -37.869    -0.000
  41      34.227    28.350   -62.577    -0.000    29.139     0.000
  42      34.227    28.350   -62.577     0.000    29.139     0.000
  43      34.227    28.350   -62.577    -0.000   -29.139     0.000
  44      34.227    28.350   -62.577     0.000   -29.139    -0.000
  45      12.741    27.499   -40.240    -0.000   -49.552     0.000
  46      12.741    27.499   -40.240     0.000   -49.552     0.000
  47      12.741    27.499   -40.240     0.000    49.552    -0.000
  48      12.741    27.499   -40.240    -0.000    49.552     0.000
```

At V1, atom 41 of the table, the tensor's principal values are 28.50, 42.72 and -71.23 V/Å². As 1 V/Å² is 10²⁰ V/m², Vzz = -7.123×10²¹ V/m², and η = |2.850 − (4.272)|/7.123 = 0.20. Its coupling is C_Q = eQVzz/h = 0.02418 × (-52) × (-7.123) = 8.956 MHz.

| Site | Atoms | Vzz (10²¹ V/m²) | η |
| --- | --- | --- | --- |
| F1 | 8 | +6.783 ± 0.011 | 0.22 ± 0.01 |
| F2 | 4 | +7.768 ± 0.122 | 0.18 ± 0.02 |
| F3 | 4 | +7.647 ± 0.089 | 0.16 ± 0.03 |
| F4 | 8 | +6.795 ± 0.002 | 0.26 ± 0.01 |
| F5 | 8 | +12.517 ± 0.611 | 0.17 ± 0.01 |
| F6 | 4 | +8.018 ± 0.127 | 0.20 ± 0.02 |
| F7 | 4 | +8.040 ± 0.104 | 0.16 ± 0.03 |
| V1 | 4 | -7.123 ± 0.055 | 0.20 ± <0.01 |
| V2 | 4 | -7.051 ± 0.057 | 0.22 ± <0.01 |

| Site | Nucleus | C_Q (MHz) | Lines with no applied or hyperfine field (MHz) |
| --- | --- | --- | --- |
| V1 | ⁵¹V | +8.96 ± 0.07 | 0.73, 1.25, 1.91 |
| V2 | ⁵¹V | +8.87 ± 0.07 | 0.73, 1.24, 1.89 |

### Pictures

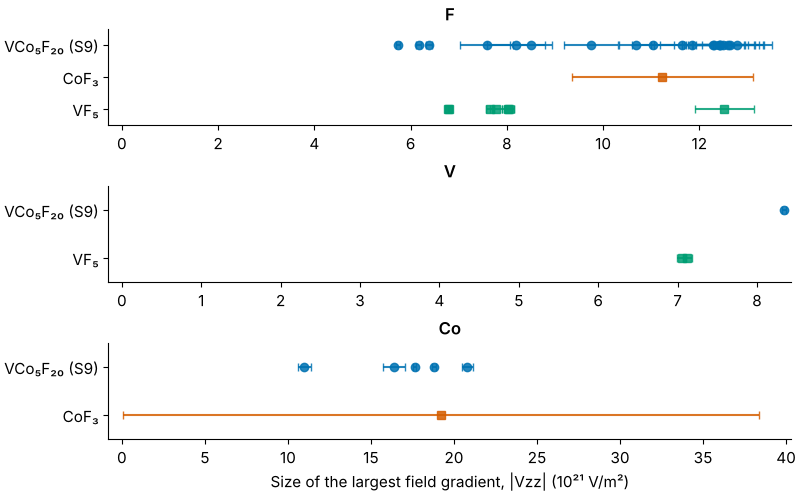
The size of the largest principal field gradient, |Vzz|, at each site of VCo5F20 (S9), as circles, and of its competing phases, as squares, in VASP's r²SCAN+U (with no U in CoF3). A bar is the change to LAK. Each element has its own scale.

### Wall times

Each is the whole time from the start to the converged result. Like runs can differ several times over from one machine to another.

```
VASP, r²SCAN+U, field gradients and hyperfine couplings, VCo5F20 (S9), 26 atoms, 600 eV, 5×5×2 k-points: 44.3 min on 16 virtual CPU cores (AMD EPYC)
VASP, LAK+U, field gradients and hyperfine couplings, VCo5F20 (S9), 26 atoms, 600 eV, 5×5×2 k-points: 42.3 min on 16 virtual CPU cores (Intel(R) Xeon(R) Processor @ 2.80GHz)
VASP, r²SCAN+U, field gradients and hyperfine couplings with parallel spins, VCo5F20 (S9), 26 atoms, 600 eV, 5×5×2 k-points: 59.9 min on 16 virtual CPU cores (Intel(R) Xeon(R) Processor @ 2.80GHz)
VASP, LAK+U, field gradients and hyperfine couplings with parallel spins, VCo5F20 (S9), 26 atoms, 600 eV, 5×5×2 k-points: 48.1 min on 16 virtual CPU cores (Intel(R) Xeon(R) Processor @ 2.80GHz)
VASP, r²SCAN, field gradients and hyperfine couplings with parallel spins, CoF3, 8 atoms, 600 eV, 10×12×10 k-points: 38.1 min on 16 virtual CPU cores (AMD EPYC)
VASP, LAK, field gradients and hyperfine couplings with parallel spins, CoF3, 8 atoms, 600 eV, 10×12×10 k-points: 41.8 min on 16 virtual CPU cores (AMD EPYC)
VASP, r²SCAN, field gradients, VF5, 48 atoms, 600 eV, 5×3×2 k-points: 22.7 min on 16 virtual CPU cores (AMD EPYC)
VASP, LAK, field gradients, VF5, 48 atoms, 600 eV, 5×3×2 k-points: 27.6 min on 16 virtual CPU cores (Intel(R) Xeon(R) Processor @ 2.80GHz)
```

Further known sources of error: the PAW files or their frozen cores.

## Valence photoemission of VCo5F20, polymorph S9

An X-ray ejects a valence electron from close to a nucleus, where its orbital is much as in the free atom. So the spectrum is the density of filled states, with each element's s, p, d and f parts weighted by that atomic shell's cross-section: I(E) = Σ (σ/s) × D(E), with s the share that is explained below. The weights fall at different rates as the photons harden, so two photon energies tell the orbitals apart.

The states are from r²SCAN+U, at a cutoff of 500 eV, on the structure that r²SCAN+rVV10 relaxed, and are repeated in LAK, a meta-GGA of another design, for an error bar. Their energies are Kohn–Sham levels, which put localised bands at too small a binding energy. Spin–orbit splitting, satellites, lifetimes and the angle of emission are left out. Spectra are broadened to 0.6 eV at half height.

A cross-section is for a whole electron, while D(E) counts only the part of each state that lies inside the atoms' spheres. So each cross-section is divided by the share of the free atom's orbital that lies inside the same sphere. That is rough where the share is small, as for a cation's empty outer shells.

Nothing bound by more than 34 eV is shown.

Polymorph S9 has the space group P1 and 26 atoms in its cell. Taken as metals: CoF3.

Spins in S9 are collinear and opposed, the lowest order found in this cell; in CoF3 are parallel (ferromagnetic), as relaxed, which need not be the lowest order. The atoms of S9 stay where they were relaxed with parallel spins, and ± leaves out relaxing them again. U − J is 3.3 eV on Co (set by HSE06's moment), in r²SCAN and LAK alike. The orbitals' filling isn't controlled, so a shell that can be filled in several ways need not be in the lowest, or in the same one in every run. There is no Hubbard U in CoF3, since metals and phases without spin get none, so a comparison between a phase with it and one without mixes two methods, which ± leaves out.

For reference, CoF3 and VF5 are relaxed in the same way and put through the same calculation, but for the U. They made up the lowest mixture of competing phases at 0 K in the learned potential of the structure search. DFT may favour another mixture, so a sample that split could hold other phases, with other spectra.

The cross-sections are calculated for free atoms in their ground configurations, in the Hartree–Fock–Slater model, without relativity. For each electron of a shell l they are σ = (4π²αω/3)[l R(l − 1)² + (l + 1) R(l + 1)²]/(2l + 1), with R the radial dipole integral to the continuum. Each orbital is given the cross-section of the element's outermost shell of that kind. Where the filled s or p shell beneath is in the valence too, states within 6 eV of that deep band's peak are given the deep shell's cross-section instead. A d or f part with no such shell in the valence is mostly the neighbours' tails, and gets no weight.

| Shell | Level in the free atom (eV) | Barns per electron at 1.5 keV | Barns per electron at 6 keV | Radius set for the sphere (Å) | Share inside it |
| --- | --- | --- | --- | --- | --- |
| F 2s | -35.9 | 1400 | 29.8 | 0.85 | 0.908 |
| F 2p | -17.0 | 126 | 0.679 | 0.85 | 0.846 |
| V 4s | -6.6 | 262 | 11.9 | 1.45 | 0.361 |
| V 4p | -3.5 | 66.4 | 1 | 1.45 | 0.122 |
| V 3d | -9.8 | 137 | 0.454 | 1.45 | 0.957 |
| Co 4s | -7.7 | 350 | 17.8 | 1.26 | 0.376 |
| Co 4p | -3.7 | 93.3 | 1.74 | 1.26 | 0.116 |
| Co 3d | -14.2 | 506 | 2.09 | 1.26 | 0.975 |

### VCo5F20, polymorph S9

In r²SCAN+U, on a 6×5×3 mesh, the highest filled level is at -0.7897 eV. The settings and the last cycles are below, and then, as a sample of VASP's projections, those of the highest filled band of spin up at the first k-point. The atoms are 20 F, 1 V, 5 Co, in that order.

```
ENCUT = 500
ISMEAR = 0
SIGMA = 0.03
ISPIN = 2
LDAU = True
LDAUL = -1 -1 2
LDAUU = 0.0 0.0 3.3
METAGGA = R2SCAN
LORBIT = 1
RWIGS = 0.85 1.45 1.26

       N       E                     dE             d eps       ncg     rms          rms(c)
DAV:  95    -0.203617055861E+03   -0.11799E-02   -0.12837E-03 50008   0.355E-01    0.353E-01
DAV:  96    -0.203617036908E+03    0.18953E-04   -0.79014E-05 25352   0.209E-01
   1 F= -.20361704E+03 E0= -.20361704E+03  d E =-.449725E-13  mag=    -4.0006

band   117 # energy   -0.82757323 # occ.  1.00000000
ion      s     py     pz     px    dxy    dyz    dz2    dxz  x2-y2  fy3x2   fxyz   fyz2    fz3   fxz2   fzx2    fx3    tot
    1  0.000  0.000  0.000  0.000  0.000  0.000  0.000  0.000  0.000  0.000  0.000  0.000  0.000  0.000  0.000  0.000  0.000
    2  0.000  0.010  0.073  0.003  0.000  0.000  0.000  0.000  0.000  0.000  0.000  0.000  0.000  0.000  0.000  0.000  0.087
    3  0.000  0.015  0.017  0.008  0.000  0.000  0.000  0.000  0.000  0.000  0.000  0.000  0.000  0.000  0.000  0.000  0.040
    4  0.000  0.001  0.001  0.000  0.000  0.000  0.000  0.000  0.000  0.000  0.000  0.000  0.000  0.000  0.000  0.000  0.002
    5  0.001  0.000  0.018  0.008  0.000  0.000  0.000  0.000  0.000  0.000  0.000  0.000  0.000  0.000  0.000  0.000  0.028
    6  0.000  0.000  0.000  0.000  0.000  0.000  0.000  0.000  0.000  0.000  0.000  0.000  0.000  0.000  0.000  0.000  0.000
    7  0.000  0.000  0.000  0.000  0.000  0.000  0.000  0.000  0.000  0.000  0.000  0.000  0.000  0.000  0.000  0.000  0.001
    8  0.000  0.001  0.006  0.002  0.000  0.000  0.000  0.000  0.000  0.000  0.000  0.000  0.000  0.000  0.000  0.000  0.009
    9  0.000  0.000  0.000  0.000  0.000  0.000  0.000  0.000  0.000  0.000  0.000  0.000  0.000  0.000  0.000  0.000  0.000
   10  0.000  0.000  0.001  0.001  0.000  0.000  0.000  0.000  0.000  0.000  0.000  0.000  0.000  0.000  0.000  0.000  0.002
   11  0.000  0.000  0.000  0.000  0.000  0.000  0.000  0.000  0.000  0.000  0.000  0.000  0.000  0.000  0.000  0.000  0.000
   12  0.000  0.001  0.067  0.012  0.000  0.000  0.000  0.000  0.000  0.000  0.000  0.000  0.000  0.000  0.000  0.000  0.081
   13  0.000  0.001  0.005  0.069  0.000  0.000  0.000  0.000  0.000  0.000  0.000  0.000  0.000  0.000  0.000  0.000  0.075
   14  0.000  0.000  0.000  0.000  0.000  0.000  0.000  0.000  0.000  0.000  0.000  0.000  0.000  0.000  0.000  0.000  0.000
   15  0.000  0.000  0.003  0.001  0.000  0.000  0.000  0.000  0.000  0.000  0.000  0.000  0.000  0.000  0.000  0.000  0.004
   16  0.000  0.000  0.000  0.000  0.000  0.000  0.000  0.000  0.000  0.000  0.000  0.000  0.000  0.000  0.000  0.000  0.000
   17  0.000  0.000  0.000  0.000  0.000  0.000  0.000  0.000  0.000  0.000  0.000  0.000  0.000  0.000  0.000  0.000  0.001
   18  0.000  0.000  0.003  0.005  0.000  0.000  0.000  0.000  0.000  0.000  0.000  0.000  0.000  0.000  0.000  0.000  0.008
   19  0.000  0.000  0.170  0.051  0.000  0.000  0.000  0.000  0.000  0.000  0.000  0.000  0.000  0.000  0.000  0.000  0.221
   20  0.000  0.001  0.000  0.002  0.000  0.000  0.000  0.000  0.000  0.000  0.000  0.000  0.000  0.000  0.000  0.000  0.002
   21  0.000  0.000  0.000  0.000  0.000  0.000  0.000  0.001  0.000  0.000  0.000  0.000  0.000  0.000  0.000  0.000  0.001
   22  0.000  0.000  0.000  0.000  0.000  0.000  0.000  0.000  0.000  0.000  0.000  0.000  0.000  0.000  0.000  0.000  0.001
   23  0.001  0.000  0.000  0.000  0.002  0.000  0.054  0.066  0.009  0.000  0.000  0.000  0.000  0.000  0.000  0.000  0.133
   24  0.000  0.000  0.000  0.000  0.000  0.001  0.001  0.007  0.000  0.000  0.000  0.000  0.000  0.000  0.000  0.000  0.011
   25  0.001  0.000  0.012  0.002  0.005  0.000  0.129  0.030  0.005  0.000  0.000  0.000  0.001  0.001  0.000  0.000  0.186
   26  0.000  0.000  0.000  0.000  0.000  0.000  0.000  0.000  0.000  0.000  0.000  0.000  0.000  0.000  0.000  0.000  0.000
tot    0.004  0.030  0.379  0.167  0.008  0.001  0.185  0.105  0.014  0.000  0.000  0.000  0.001  0.002  0.000  0.000  0.896
```

In LAK+U, on a 6×5×3 mesh, the highest filled level is at -0.6681 eV. The settings and the last cycles are below, and then, as a sample of VASP's projections, those of the highest filled band of spin up at the first k-point. The atoms are 20 F, 1 V, 5 Co, in that order.

```
ENCUT = 500
ISMEAR = 0
SIGMA = 0.03
ISPIN = 2
LDAU = True
LDAUL = -1 -1 2
LDAUU = 0.0 0.0 3.3
METAGGA = LAK
LORBIT = 1
RWIGS = 0.85 1.45 1.26

       N       E                     dE             d eps       ncg     rms          rms(c)
DAV:  35    -0.660925547808E+02   -0.73899E-04   -0.59132E-04 37952   0.232E-01    0.278E-02
DAV:  36    -0.660925552074E+02   -0.42665E-06   -0.43649E-05 19864   0.125E-01
   1 F= -.66092555E+02 E0= -.66092555E+02  d E =-.156001E-17  mag=    -3.9988

band   117 # energy   -0.73625218 # occ.  1.00000000
ion      s     py     pz     px    dxy    dyz    dz2    dxz  x2-y2  fy3x2   fxyz   fyz2    fz3   fxz2   fzx2    fx3    tot
    1  0.000  0.000  0.000  0.000  0.000  0.000  0.000  0.000  0.000  0.000  0.000  0.000  0.000  0.000  0.000  0.000  0.001
    2  0.000  0.001  0.001  0.005  0.000  0.000  0.000  0.000  0.000  0.000  0.000  0.000  0.000  0.000  0.000  0.000  0.008
    3  0.000  0.001  0.001  0.000  0.000  0.000  0.000  0.000  0.000  0.000  0.000  0.000  0.000  0.000  0.000  0.000  0.002
    4  0.000  0.000  0.000  0.000  0.000  0.000  0.000  0.000  0.000  0.000  0.000  0.000  0.000  0.000  0.000  0.000  0.001
    5  0.001  0.003  0.013  0.005  0.000  0.000  0.000  0.000  0.000  0.000  0.000  0.000  0.000  0.000  0.000  0.000  0.022
    6  0.000  0.000  0.000  0.000  0.000  0.000  0.000  0.000  0.000  0.000  0.000  0.000  0.000  0.000  0.000  0.000  0.000
    7  0.000  0.000  0.001  0.000  0.000  0.000  0.000  0.000  0.000  0.000  0.000  0.000  0.000  0.000  0.000  0.000  0.001
    8  0.000  0.001  0.004  0.003  0.000  0.000  0.000  0.000  0.000  0.000  0.000  0.000  0.000  0.000  0.000  0.000  0.008
    9  0.000  0.000  0.000  0.000  0.000  0.000  0.000  0.000  0.000  0.000  0.000  0.000  0.000  0.000  0.000  0.000  0.001
   10  0.000  0.000  0.000  0.000  0.000  0.000  0.000  0.000  0.000  0.000  0.000  0.000  0.000  0.000  0.000  0.000  0.001
   11  0.000  0.000  0.000  0.000  0.000  0.000  0.000  0.000  0.000  0.000  0.000  0.000  0.000  0.000  0.000  0.000  0.000
   12  0.000  0.001  0.174  0.026  0.000  0.000  0.000  0.000  0.000  0.000  0.000  0.000  0.000  0.000  0.000  0.000  0.201
   13  0.000  0.000  0.052  0.100  0.000  0.000  0.000  0.000  0.000  0.000  0.000  0.000  0.000  0.000  0.000  0.000  0.153
   14  0.000  0.000  0.000  0.000  0.000  0.000  0.000  0.000  0.000  0.000  0.000  0.000  0.000  0.000  0.000  0.000  0.000
   15  0.000  0.000  0.003  0.000  0.000  0.000  0.000  0.000  0.000  0.000  0.000  0.000  0.000  0.000  0.000  0.000  0.004
   16  0.000  0.000  0.000  0.000  0.000  0.000  0.000  0.000  0.000  0.000  0.000  0.000  0.000  0.000  0.000  0.000  0.000
   17  0.000  0.000  0.000  0.000  0.000  0.000  0.000  0.000  0.000  0.000  0.000  0.000  0.000  0.000  0.000  0.000  0.001
   18  0.000  0.003  0.001  0.001  0.000  0.000  0.000  0.000  0.000  0.000  0.000  0.000  0.000  0.000  0.000  0.000  0.005
   19  0.000  0.007  0.100  0.039  0.000  0.000  0.000  0.000  0.000  0.000  0.000  0.000  0.000  0.000  0.000  0.000  0.147
   20  0.000  0.000  0.000  0.001  0.000  0.000  0.000  0.000  0.000  0.000  0.000  0.000  0.000  0.000  0.000  0.000  0.001
   21  0.000  0.000  0.000  0.000  0.000  0.000  0.000  0.000  0.000  0.000  0.000  0.000  0.000  0.000  0.000  0.000  0.001
   22  0.000  0.000  0.000  0.000  0.000  0.000  0.000  0.000  0.000  0.000  0.000  0.000  0.000  0.000  0.000  0.000  0.001
   23  0.000  0.000  0.000  0.000  0.031  0.085  0.038  0.029  0.000  0.000  0.000  0.000  0.000  0.000  0.000  0.000  0.184
   24  0.000  0.000  0.000  0.000  0.000  0.000  0.001  0.005  0.000  0.000  0.000  0.000  0.000  0.000  0.000  0.000  0.007
   25  0.000  0.000  0.008  0.001  0.033  0.000  0.080  0.017  0.000  0.000  0.000  0.000  0.000  0.001  0.000  0.000  0.142
   26  0.000  0.000  0.000  0.000  0.000  0.000  0.000  0.000  0.000  0.000  0.000  0.000  0.000  0.000  0.000  0.000  0.000
tot    0.002  0.019  0.361  0.184  0.064  0.086  0.119  0.051  0.001  0.000  0.000  0.000  0.000  0.001  0.000  0.000  0.890
```

The filled states of r²SCAN+U, per eV and atom, summed from VASP's projections with a Gaussian of standard deviation 0.15 eV, and the two spectra in barns per eV and atom, are below. Rows with next to no filled states are left out.

| Binding energy (eV) | F s | F p | V s | V p | V d | V f | Co s | Co p | Co d | Co f | At 1.5 keV | At 6 keV |
| --- | --- | --- | --- | --- | --- | --- | --- | --- | --- | --- | --- | --- |
| -0.4 | 0.000 | 0.001 | 0.000 | 0.000 | 0.000 | 0.000 | 0.000 | 0.000 | 0.001 | 0.000 | 7.05 | 0.0364 |
| -0.2 | 0.000 | 0.019 | 0.000 | 0.000 | 0.000 | 0.000 | 0.000 | 0.000 | 0.015 | 0.000 | 26.8 | 0.14 |
| 0.0 | 0.000 | 0.113 | 0.000 | 0.000 | 0.000 | 0.000 | 0.000 | 0.002 | 0.081 | 0.001 | 64.4 | 0.343 |
| 0.2 | 0.001 | 0.259 | 0.000 | 0.000 | 0.001 | 0.000 | 0.001 | 0.003 | 0.143 | 0.002 | 108 | 0.582 |
| 0.4 | 0.001 | 0.402 | 0.000 | 0.000 | 0.001 | 0.001 | 0.001 | 0.003 | 0.161 | 0.002 | 145 | 0.784 |
| 0.6 | 0.001 | 0.572 | 0.000 | 0.000 | 0.002 | 0.001 | 0.001 | 0.002 | 0.159 | 0.004 | 176 | 0.956 |
| 0.8 | 0.001 | 0.835 | 0.000 | 0.001 | 0.002 | 0.002 | 0.001 | 0.003 | 0.156 | 0.006 | 204 | 1.12 |
| 1.0 | 0.001 | 1.024 | 0.000 | 0.001 | 0.003 | 0.003 | 0.001 | 0.004 | 0.139 | 0.007 | 222 | 1.26 |
| 1.2 | 0.002 | 1.080 | 0.000 | 0.001 | 0.004 | 0.005 | 0.002 | 0.006 | 0.113 | 0.007 | 226 | 1.34 |
| 1.4 | 0.002 | 1.049 | 0.000 | 0.003 | 0.004 | 0.009 | 0.002 | 0.007 | 0.101 | 0.007 | 225 | 1.4 |
| 1.6 | 0.003 | 1.018 | 0.000 | 0.004 | 0.004 | 0.014 | 0.003 | 0.009 | 0.102 | 0.006 | 223 | 1.46 |
| 1.8 | 0.004 | 0.993 | 0.000 | 0.006 | 0.004 | 0.017 | 0.003 | 0.011 | 0.110 | 0.006 | 221 | 1.51 |
| 2.0 | 0.004 | 0.881 | 0.000 | 0.007 | 0.005 | 0.015 | 0.004 | 0.012 | 0.114 | 0.005 | 215 | 1.54 |
| 2.2 | 0.005 | 0.760 | 0.000 | 0.008 | 0.006 | 0.010 | 0.005 | 0.014 | 0.120 | 0.004 | 207 | 1.55 |
| 2.4 | 0.005 | 0.671 | 0.001 | 0.009 | 0.005 | 0.007 | 0.005 | 0.015 | 0.132 | 0.004 | 200 | 1.53 |
| 2.6 | 0.005 | 0.595 | 0.001 | 0.008 | 0.005 | 0.004 | 0.005 | 0.014 | 0.145 | 0.004 | 194 | 1.49 |
| 2.8 | 0.005 | 0.570 | 0.001 | 0.010 | 0.005 | 0.003 | 0.004 | 0.014 | 0.152 | 0.003 | 185 | 1.44 |
| 3.0 | 0.004 | 0.499 | 0.002 | 0.012 | 0.006 | 0.003 | 0.004 | 0.012 | 0.131 | 0.003 | 171 | 1.37 |
| 3.2 | 0.003 | 0.431 | 0.003 | 0.014 | 0.007 | 0.002 | 0.003 | 0.015 | 0.103 | 0.003 | 158 | 1.36 |
| 3.4 | 0.003 | 0.447 | 0.004 | 0.015 | 0.011 | 0.003 | 0.005 | 0.021 | 0.093 | 0.003 | 155 | 1.45 |
| 3.6 | 0.003 | 0.456 | 0.004 | 0.012 | 0.021 | 0.002 | 0.006 | 0.024 | 0.090 | 0.003 | 160 | 1.57 |
| 3.8 | 0.003 | 0.478 | 0.007 | 0.008 | 0.046 | 0.002 | 0.007 | 0.024 | 0.092 | 0.003 | 169 | 1.73 |
| 4.0 | 0.004 | 0.519 | 0.010 | 0.006 | 0.069 | 0.002 | 0.009 | 0.023 | 0.106 | 0.002 | 178 | 1.88 |
| 4.2 | 0.004 | 0.504 | 0.012 | 0.004 | 0.065 | 0.001 | 0.011 | 0.022 | 0.120 | 0.002 | 177 | 1.92 |
| 4.4 | 0.004 | 0.385 | 0.008 | 0.004 | 0.052 | 0.001 | 0.012 | 0.017 | 0.108 | 0.001 | 160 | 1.79 |
| 4.6 | 0.003 | 0.273 | 0.003 | 0.003 | 0.041 | 0.001 | 0.013 | 0.011 | 0.104 | 0.001 | 144 | 1.66 |
| 4.8 | 0.003 | 0.250 | 0.002 | 0.002 | 0.045 | 0.000 | 0.017 | 0.008 | 0.120 | 0.001 | 141 | 1.72 |
| 5.0 | 0.003 | 0.274 | 0.003 | 0.001 | 0.052 | 0.000 | 0.025 | 0.007 | 0.136 | 0.001 | 144 | 1.9 |
| 5.2 | 0.003 | 0.260 | 0.002 | 0.001 | 0.041 | 0.000 | 0.030 | 0.006 | 0.129 | 0.001 | 132 | 1.91 |
| 5.4 | 0.002 | 0.190 | 0.002 | 0.000 | 0.028 | 0.000 | 0.027 | 0.004 | 0.069 | 0.000 | 105 | 1.54 |
| 5.6 | 0.001 | 0.061 | 0.000 | 0.000 | 0.007 | 0.000 | 0.009 | 0.001 | 0.062 | 0.000 | 90.7 | 1.01 |
| 5.8 | 0.000 | 0.032 | 0.000 | 0.000 | 0.001 | 0.000 | 0.001 | 0.000 | 0.189 | 0.000 | 113 | 0.731 |
| 6.0 | 0.001 | 0.050 | 0.000 | 0.000 | 0.001 | 0.000 | 0.001 | 0.001 | 0.292 | 0.000 | 156 | 0.783 |
| 6.2 | 0.001 | 0.063 | 0.000 | 0.000 | 0.002 | 0.000 | 0.002 | 0.001 | 0.379 | 0.000 | 193 | 0.933 |
| 6.4 | 0.001 | 0.066 | 0.001 | 0.000 | 0.003 | 0.000 | 0.002 | 0.001 | 0.354 | 0.000 | 222 | 1.08 |
| 6.6 | 0.003 | 0.092 | 0.001 | 0.000 | 0.003 | 0.000 | 0.002 | 0.001 | 0.478 | 0.000 | 249 | 1.23 |
| 6.8 | 0.004 | 0.117 | 0.000 | 0.000 | 0.002 | 0.000 | 0.002 | 0.002 | 0.518 | 0.000 | 240 | 1.22 |
| 7.0 | 0.003 | 0.081 | 0.000 | 0.000 | 0.001 | 0.000 | 0.003 | 0.002 | 0.304 | 0.000 | 178 | 0.925 |
| 7.2 | 0.001 | 0.031 | 0.000 | 0.000 | 0.000 | 0.000 | 0.001 | 0.001 | 0.109 | 0.000 | 106 | 0.57 |
| 7.4 | 0.001 | 0.033 | 0.000 | 0.000 | 0.000 | 0.000 | 0.001 | 0.001 | 0.113 | 0.000 | 67.1 | 0.366 |
| 7.6 | 0.001 | 0.027 | 0.000 | 0.000 | 0.000 | 0.000 | 0.001 | 0.000 | 0.090 | 0.000 | 44.5 | 0.242 |
| 7.8 | 0.000 | 0.006 | 0.000 | 0.000 | 0.000 | 0.000 | 0.000 | 0.000 | 0.021 | 0.000 | 22 | 0.119 |
| 8.0 | 0.000 | 0.000 | 0.000 | 0.000 | 0.000 | 0.000 | 0.000 | 0.000 | 0.001 | 0.000 | 6.66 | 0.036 |
| 20.4 | 0.002 | 0.000 | 0.000 | 0.000 | 0.000 | 0.000 | 0.000 | 0.000 | 0.000 | 0.000 | 20.6 | 0.437 |
| 20.6 | 0.028 | 0.000 | 0.000 | 0.000 | 0.000 | 0.000 | 0.000 | 0.001 | 0.001 | 0.000 | 60.5 | 1.28 |
| 20.8 | 0.088 | 0.001 | 0.000 | 0.000 | 0.000 | 0.000 | 0.001 | 0.002 | 0.002 | 0.001 | 109 | 2.32 |
| 21.0 | 0.090 | 0.001 | 0.000 | 0.000 | 0.000 | 0.000 | 0.001 | 0.002 | 0.002 | 0.001 | 146 | 3.1 |
| 21.2 | 0.092 | 0.001 | 0.000 | 0.000 | 0.000 | 0.000 | 0.001 | 0.002 | 0.002 | 0.001 | 214 | 4.53 |
| 21.4 | 0.149 | 0.001 | 0.000 | 0.002 | 0.000 | 0.001 | 0.001 | 0.002 | 0.003 | 0.001 | 429 | 9.07 |
| 21.6 | 0.532 | 0.001 | 0.000 | 0.011 | 0.001 | 0.005 | 0.001 | 0.007 | 0.008 | 0.002 | 824 | 17.4 |
| 21.8 | 0.884 | 0.002 | 0.000 | 0.015 | 0.002 | 0.007 | 0.003 | 0.011 | 0.013 | 0.004 | 1210 | 25.6 |
| 22.0 | 0.947 | 0.002 | 0.001 | 0.007 | 0.004 | 0.004 | 0.005 | 0.012 | 0.014 | 0.004 | 1400 | 29.6 |
| 22.2 | 0.908 | 0.002 | 0.002 | 0.007 | 0.014 | 0.004 | 0.005 | 0.009 | 0.012 | 0.003 | 1400 | 29.8 |
| 22.4 | 0.870 | 0.003 | 0.003 | 0.011 | 0.024 | 0.005 | 0.005 | 0.007 | 0.008 | 0.002 | 1290 | 27.4 |
| 22.6 | 0.718 | 0.002 | 0.003 | 0.011 | 0.021 | 0.005 | 0.006 | 0.005 | 0.005 | 0.002 | 1070 | 22.7 |
| 22.8 | 0.451 | 0.001 | 0.007 | 0.004 | 0.010 | 0.002 | 0.004 | 0.003 | 0.003 | 0.001 | 781 | 16.7 |
| 23.0 | 0.325 | 0.001 | 0.011 | 0.001 | 0.002 | 0.001 | 0.004 | 0.002 | 0.001 | 0.000 | 519 | 11.2 |
| 23.2 | 0.178 | 0.001 | 0.005 | 0.000 | 0.001 | 0.000 | 0.003 | 0.001 | 0.001 | 0.000 | 297 | 6.47 |
| 23.4 | 0.037 | 0.000 | 0.001 | 0.000 | 0.000 | 0.000 | 0.001 | 0.000 | 0.000 | 0.000 | 126 | 2.75 |
| 23.6 | 0.002 | 0.000 | 0.000 | 0.000 | 0.000 | 0.000 | 0.000 | 0.000 | 0.000 | 0.000 | 35 | 0.764 |

The peaks at 1.5 keV are below. A peak's place in LAK is the energy that has the same share of the electrons above it.

| Phase | Binding energy (eV) | In LAK (eV) | Height (b/eV per atom) | Made of |
| --- | --- | --- | --- | --- |
| S9 | 1.2 ± 0.1 | 1.3 | 226 | F p 68%, Co d 27% |
| S9 | 4.1 ± 0.1 | 4.2 | 179 | F p 40%, Co d 32% |
| S9 | 6.7 ± 0.2 | 6.9 | 252 | Co d 91% |
| S9 | 22.1 ± 0.7 | 22.8 | 1420 | F s 98% |

### CoF3, a competing phase

In r²SCAN, on a 9×11×9 mesh, the Fermi level is at 0.8055 eV. The settings and the last cycles are below, and then, as a sample of VASP's projections, those of the highest filled band of spin up at the first k-point. The atoms are 6 F, 2 Co, in that order.

```
ENCUT = 500
ISMEAR = 0
SIGMA = 0.1
ISPIN = 2
METAGGA = R2SCAN
LORBIT = 1
RWIGS = 0.85 1.26

       N       E                     dE             d eps       ncg     rms          rms(c)
DAV:  18    -0.640895143832E+02    0.11988E-04   -0.16685E-04150352   0.719E-01    0.153E-02
DAV:  19    -0.640895087538E+02    0.56294E-05   -0.10436E-05 67216   0.177E-01
   1 F= -.64089509E+02 E0= -.64087229E+02  d E =-.455871E-02  mag=     7.9999

band    42 # energy    0.36961910 # occ.  1.00000000
ion      s     py     pz     px    dxy    dyz    dz2    dxz  x2-y2  fy3x2   fxyz   fyz2    fz3   fxz2   fzx2    fx3    tot
    1  0.000  0.021  0.051  0.065  0.000  0.000  0.000  0.000  0.000  0.000  0.000  0.000  0.000  0.000  0.000  0.000  0.137
    2  0.000  0.001  0.001  0.000  0.000  0.000  0.000  0.000  0.000  0.000  0.000  0.000  0.000  0.000  0.000  0.000  0.002
    3  0.000  0.015  0.039  0.050  0.000  0.000  0.000  0.000  0.000  0.000  0.000  0.000  0.000  0.000  0.000  0.000  0.105
    4  0.000  0.021  0.051  0.065  0.000  0.000  0.000  0.000  0.000  0.000  0.000  0.000  0.000  0.000  0.000  0.000  0.137
    5  0.000  0.001  0.001  0.000  0.000  0.000  0.000  0.000  0.000  0.000  0.000  0.000  0.000  0.000  0.000  0.000  0.002
    6  0.000  0.015  0.039  0.050  0.000  0.000  0.000  0.000  0.000  0.000  0.000  0.000  0.000  0.000  0.000  0.000  0.105
    7  0.000  0.000  0.000  0.000  0.008  0.027  0.000  0.121  0.068  0.000  0.000  0.000  0.000  0.000  0.000  0.000  0.225
    8  0.000  0.000  0.000  0.000  0.022  0.058  0.000  0.090  0.054  0.000  0.000  0.000  0.000  0.000  0.000  0.000  0.225
tot    0.000  0.075  0.183  0.230  0.031  0.085  0.000  0.212  0.122  0.000  0.000  0.000  0.000  0.000  0.000  0.000  0.938
```

In LAK, on a 9×11×9 mesh, the Fermi level is at 1.2731 eV. The settings and the last cycles are below, and then, as a sample of VASP's projections, those of the highest filled band of spin up at the first k-point. The atoms are 6 F, 2 Co, in that order.

```
ENCUT = 500
ISMEAR = 0
SIGMA = 0.1
ISPIN = 2
METAGGA = LAK
LORBIT = 1
RWIGS = 0.85 1.26

       N       E                     dE             d eps       ncg     rms          rms(c)
DAV:  23    -0.171840487288E+02   -0.34272E-04   -0.71320E-05 88968   0.185E-01    0.778E-03
DAV:  24    -0.171840550635E+02   -0.63347E-05   -0.48007E-06 61736   0.655E-02
   1 F= -.17184055E+02 E0= -.17168289E+02  d E =-.315315E-01  mag=     8.0000

band    42 # energy    0.32898296 # occ.  1.00000000
ion      s     py     pz     px    dxy    dyz    dz2    dxz  x2-y2  fy3x2   fxyz   fyz2    fz3   fxz2   fzx2    fx3    tot
    1  0.000  0.014  0.043  0.052  0.000  0.000  0.000  0.000  0.000  0.000  0.000  0.000  0.000  0.000  0.000  0.000  0.110
    2  0.000  0.001  0.001  0.000  0.000  0.000  0.000  0.000  0.000  0.000  0.000  0.000  0.000  0.000  0.000  0.000  0.002
    3  0.000  0.019  0.053  0.064  0.000  0.000  0.000  0.000  0.000  0.000  0.000  0.000  0.000  0.000  0.000  0.000  0.137
    4  0.000  0.014  0.043  0.052  0.000  0.000  0.000  0.000  0.000  0.000  0.000  0.000  0.000  0.000  0.000  0.000  0.110
    5  0.000  0.001  0.001  0.000  0.000  0.000  0.000  0.000  0.000  0.000  0.000  0.000  0.000  0.000  0.000  0.000  0.002
    6  0.000  0.019  0.053  0.064  0.000  0.000  0.000  0.000  0.000  0.000  0.000  0.000  0.000  0.000  0.000  0.000  0.137
    7  0.000  0.000  0.000  0.000  0.023  0.048  0.000  0.085  0.064  0.000  0.000  0.000  0.000  0.000  0.000  0.000  0.220
    8  0.000  0.000  0.000  0.000  0.010  0.026  0.000  0.108  0.077  0.000  0.000  0.000  0.000  0.000  0.000  0.000  0.220
tot    0.000  0.069  0.194  0.233  0.033  0.074  0.000  0.193  0.141  0.000  0.000  0.000  0.000  0.000  0.000  0.000  0.937
```

The filled states of r²SCAN, per eV and atom, summed from VASP's projections with a Gaussian of standard deviation 0.15 eV, and the two spectra in barns per eV and atom, are below. Rows with next to no filled states are left out.

| Binding energy (eV) | F s | F p | Co s | Co p | Co d | Co f | At 1.5 keV | At 6 keV |
| --- | --- | --- | --- | --- | --- | --- | --- | --- |
| -0.4 | 0.000 | 0.000 | 0.000 | 0.000 | 0.001 | 0.000 | 5.57 | 0.0239 |
| -0.2 | 0.000 | 0.002 | 0.000 | 0.000 | 0.013 | 0.000 | 24.3 | 0.105 |
| 0.0 | 0.000 | 0.017 | 0.000 | 0.000 | 0.089 | 0.000 | 68.7 | 0.296 |
| 0.2 | 0.000 | 0.062 | 0.000 | 0.000 | 0.262 | 0.000 | 128 | 0.553 |
| 0.4 | 0.000 | 0.112 | 0.000 | 0.001 | 0.351 | 0.000 | 164 | 0.718 |
| 0.6 | 0.000 | 0.135 | 0.000 | 0.001 | 0.287 | 0.000 | 157 | 0.704 |
| 0.8 | 0.001 | 0.127 | 0.000 | 0.001 | 0.182 | 0.001 | 125 | 0.593 |
| 1.0 | 0.001 | 0.129 | 0.001 | 0.002 | 0.129 | 0.001 | 98.6 | 0.502 |
| 1.2 | 0.001 | 0.130 | 0.001 | 0.002 | 0.112 | 0.001 | 86.6 | 0.465 |
| 1.4 | 0.001 | 0.130 | 0.001 | 0.002 | 0.105 | 0.001 | 90.7 | 0.49 |
| 1.6 | 0.001 | 0.184 | 0.001 | 0.002 | 0.133 | 0.001 | 116 | 0.606 |
| 1.8 | 0.001 | 0.320 | 0.001 | 0.002 | 0.206 | 0.001 | 162 | 0.825 |
| 2.0 | 0.001 | 0.527 | 0.000 | 0.002 | 0.263 | 0.003 | 216 | 1.11 |
| 2.2 | 0.002 | 0.965 | 0.001 | 0.004 | 0.252 | 0.007 | 255 | 1.38 |
| 2.4 | 0.002 | 1.242 | 0.002 | 0.007 | 0.171 | 0.010 | 261 | 1.48 |
| 2.6 | 0.002 | 1.068 | 0.002 | 0.006 | 0.116 | 0.010 | 239 | 1.43 |
| 2.8 | 0.003 | 0.936 | 0.002 | 0.007 | 0.107 | 0.010 | 221 | 1.4 |
| 3.0 | 0.004 | 0.920 | 0.004 | 0.011 | 0.118 | 0.009 | 218 | 1.49 |
| 3.2 | 0.005 | 0.871 | 0.006 | 0.014 | 0.140 | 0.008 | 219 | 1.58 |
| 3.4 | 0.005 | 0.720 | 0.005 | 0.015 | 0.153 | 0.006 | 216 | 1.56 |
| 3.6 | 0.005 | 0.628 | 0.004 | 0.015 | 0.178 | 0.005 | 212 | 1.51 |
| 3.8 | 0.005 | 0.567 | 0.004 | 0.016 | 0.208 | 0.004 | 207 | 1.44 |
| 4.0 | 0.005 | 0.422 | 0.004 | 0.012 | 0.208 | 0.003 | 197 | 1.36 |
| 4.2 | 0.004 | 0.346 | 0.004 | 0.012 | 0.214 | 0.003 | 192 | 1.3 |
| 4.4 | 0.003 | 0.370 | 0.003 | 0.018 | 0.230 | 0.003 | 199 | 1.35 |
| 4.6 | 0.003 | 0.451 | 0.003 | 0.028 | 0.232 | 0.004 | 210 | 1.46 |
| 4.8 | 0.002 | 0.517 | 0.003 | 0.032 | 0.213 | 0.005 | 220 | 1.56 |
| 5.0 | 0.001 | 0.509 | 0.004 | 0.034 | 0.207 | 0.004 | 235 | 1.7 |
| 5.2 | 0.001 | 0.543 | 0.006 | 0.038 | 0.294 | 0.004 | 261 | 1.87 |
| 5.4 | 0.001 | 0.487 | 0.008 | 0.030 | 0.375 | 0.003 | 275 | 2.01 |
| 5.6 | 0.002 | 0.331 | 0.012 | 0.020 | 0.346 | 0.002 | 270 | 2.17 |
| 5.8 | 0.003 | 0.323 | 0.024 | 0.017 | 0.326 | 0.002 | 264 | 2.52 |
| 6.0 | 0.004 | 0.387 | 0.040 | 0.016 | 0.310 | 0.002 | 260 | 2.87 |
| 6.2 | 0.003 | 0.361 | 0.042 | 0.013 | 0.284 | 0.002 | 243 | 2.82 |
| 6.4 | 0.002 | 0.275 | 0.028 | 0.010 | 0.260 | 0.001 | 205 | 2.28 |
| 6.6 | 0.002 | 0.186 | 0.014 | 0.007 | 0.202 | 0.001 | 157 | 1.62 |
| 6.8 | 0.001 | 0.125 | 0.011 | 0.006 | 0.115 | 0.001 | 117 | 1.2 |
| 7.0 | 0.001 | 0.120 | 0.012 | 0.005 | 0.106 | 0.001 | 104 | 1.08 |
| 7.2 | 0.001 | 0.134 | 0.012 | 0.004 | 0.142 | 0.001 | 117 | 1.12 |
| 7.4 | 0.000 | 0.173 | 0.014 | 0.003 | 0.213 | 0.000 | 135 | 1.16 |
| 7.6 | 0.000 | 0.175 | 0.011 | 0.002 | 0.241 | 0.000 | 122 | 0.971 |
| 7.8 | 0.000 | 0.065 | 0.004 | 0.000 | 0.094 | 0.000 | 74.5 | 0.56 |
| 8.0 | 0.000 | 0.006 | 0.000 | 0.000 | 0.008 | 0.000 | 27.6 | 0.2 |
| 22.6 | 0.030 | 0.000 | 0.000 | 0.000 | 0.001 | 0.000 | 278 | 5.87 |
| 22.8 | 0.398 | 0.001 | 0.000 | 0.005 | 0.008 | 0.002 | 757 | 16 |
| 23.0 | 1.097 | 0.001 | 0.001 | 0.016 | 0.019 | 0.005 | 1250 | 26.4 |
| 23.2 | 0.862 | 0.001 | 0.004 | 0.013 | 0.011 | 0.004 | 1480 | 31.4 |
| 23.4 | 0.974 | 0.002 | 0.008 | 0.012 | 0.015 | 0.004 | 1630 | 34.6 |
| 23.6 | 1.389 | 0.002 | 0.009 | 0.018 | 0.021 | 0.006 | 1630 | 34.7 |
| 23.8 | 0.774 | 0.001 | 0.010 | 0.010 | 0.008 | 0.003 | 1250 | 26.7 |
| 24.0 | 0.364 | 0.001 | 0.009 | 0.003 | 0.002 | 0.001 | 733 | 15.7 |
| 24.2 | 0.191 | 0.000 | 0.006 | 0.001 | 0.001 | 0.000 | 366 | 7.92 |
| 24.4 | 0.068 | 0.000 | 0.003 | 0.000 | 0.000 | 0.000 | 159 | 3.47 |
| 24.6 | 0.011 | 0.000 | 0.000 | 0.000 | 0.000 | 0.000 | 53.7 | 1.17 |

The peaks at 1.5 keV are below. A peak's place in LAK is the energy that has the same share of the electrons above it.

| Phase | Binding energy (eV) | In LAK (eV) | Height (b/eV per atom) | Made of |
| --- | --- | --- | --- | --- |
| CoF3 | 0.5 ± 0.1 | 0.4 | 166 | Co d 89%, F p 10% |
| CoF3 | 2.3 ± 0.5 | 2.8 | 263 | F p 57%, Co d 40% |
| CoF3 | 5.4 ± 0.4 | 5.8 | 275 | Co d 63%, F p 24% |
| CoF3 | 7.4 ± 0.4 | 7.8 | 135 | Co d 72%, F p 17% |
| CoF3 | 23.5 ± 1.1 | 24.6 | 1670 | F s 98% |

### VF5, a competing phase

In r²SCAN, on a 5×4×2 mesh, the highest filled level is at -2.8300 eV. The settings and the last cycles are below, and then, as a sample of VASP's projections, those of the highest filled band at the first k-point. The atoms are 40 F, 8 V, in that order.

```
ENCUT = 500
ISMEAR = 0
SIGMA = 0.03
METAGGA = R2SCAN
LORBIT = 1
RWIGS = 0.85 1.45

       N       E                     dE             d eps       ncg     rms          rms(c)
DAV:   6    -0.393639047008E+03   -0.18289E-03   -0.22318E-03 15712   0.387E-01    0.987E-02
DAV:   7    -0.393639021681E+03    0.25328E-04   -0.19581E-04  8536   0.187E-01
   1 F= -.39363902E+03 E0= -.39363902E+03  d E =-.108432E-18

band   192 # energy   -2.85155007 # occ.  2.00000000
ion      s     py     pz     px    dxy    dyz    dz2    dxz  x2-y2  fy3x2   fxyz   fyz2    fz3   fxz2   fzx2    fx3    tot
    1  0.000  0.000  0.005  0.002  0.000  0.000  0.000  0.000  0.000  0.000  0.000  0.000  0.000  0.000  0.000  0.000  0.007
    2  0.000  0.000  0.005  0.002  0.000  0.000  0.000  0.000  0.000  0.000  0.000  0.000  0.000  0.000  0.000  0.000  0.007
    3  0.000  0.000  0.005  0.002  0.000  0.000  0.000  0.000  0.000  0.000  0.000  0.000  0.000  0.000  0.000  0.000  0.007
    4  0.000  0.000  0.005  0.002  0.000  0.000  0.000  0.000  0.000  0.000  0.000  0.000  0.000  0.000  0.000  0.000  0.007
    5  0.000  0.000  0.005  0.002  0.000  0.000  0.000  0.000  0.000  0.000  0.000  0.000  0.000  0.000  0.000  0.000  0.007
    6  0.000  0.000  0.005  0.002  0.000  0.000  0.000  0.000  0.000  0.000  0.000  0.000  0.000  0.000  0.000  0.000  0.007
    7  0.000  0.000  0.005  0.002  0.000  0.000  0.000  0.000  0.000  0.000  0.000  0.000  0.000  0.000  0.000  0.000  0.007
    8  0.000  0.000  0.005  0.002  0.000  0.000  0.000  0.000  0.000  0.000  0.000  0.000  0.000  0.000  0.000  0.000  0.007
    9  0.000  0.000  0.010  0.007  0.000  0.000  0.000  0.000  0.000  0.000  0.000  0.000  0.000  0.000  0.000  0.000  0.018
   10  0.000  0.000  0.010  0.007  0.000  0.000  0.000  0.000  0.000  0.000  0.000  0.000  0.000  0.000  0.000  0.000  0.018
   11  0.000  0.000  0.010  0.007  0.000  0.000  0.000  0.000  0.000  0.000  0.000  0.000  0.000  0.000  0.000  0.000  0.018
   12  0.000  0.000  0.010  0.007  0.000  0.000  0.000  0.000  0.000  0.000  0.000  0.000  0.000  0.000  0.000  0.000  0.018
   13  0.000  0.000  0.000  0.020  0.000  0.000  0.000  0.000  0.000  0.000  0.000  0.000  0.000  0.000  0.000  0.000  0.020
   14  0.000  0.000  0.000  0.020  0.000  0.000  0.000  0.000  0.000  0.000  0.000  0.000  0.000  0.000  0.000  0.000  0.020
   15  0.000  0.000  0.000  0.020  0.000  0.000  0.000  0.000  0.000  0.000  0.000  0.000  0.000  0.000  0.000  0.000  0.020
   16  0.000  0.000  0.000  0.020  0.000  0.000  0.000  0.000  0.000  0.000  0.000  0.000  0.000  0.000  0.000  0.000  0.020
   17  0.000  0.000  0.001  0.002  0.000  0.000  0.000  0.000  0.000  0.000  0.000  0.000  0.000  0.000  0.000  0.000  0.003
   18  0.000  0.000  0.001  0.002  0.000  0.000  0.000  0.000  0.000  0.000  0.000  0.000  0.000  0.000  0.000  0.000  0.003
   19  0.000  0.000  0.001  0.002  0.000  0.000  0.000  0.000  0.000  0.000  0.000  0.000  0.000  0.000  0.000  0.000  0.003
   20  0.000  0.000  0.001  0.002  0.000  0.000  0.000  0.000  0.000  0.000  0.000  0.000  0.000  0.000  0.000  0.000  0.003
   21  0.000  0.000  0.001  0.002  0.000  0.000  0.000  0.000  0.000  0.000  0.000  0.000  0.000  0.000  0.000  0.000  0.003
   22  0.000  0.000  0.001  0.002  0.000  0.000  0.000  0.000  0.000  0.000  0.000  0.000  0.000  0.000  0.000  0.000  0.003
   23  0.000  0.000  0.001  0.002  0.000  0.000  0.000  0.000  0.000  0.000  0.000  0.000  0.000  0.000  0.000  0.000  0.003
   24  0.000  0.000  0.001  0.002  0.000  0.000  0.000  0.000  0.000  0.000  0.000  0.000  0.000  0.000  0.000  0.000  0.003
   25  0.000  0.000  0.050  0.001  0.000  0.000  0.000  0.000  0.000  0.000  0.000  0.000  0.000  0.000  0.000  0.000  0.051
   26  0.000  0.000  0.050  0.001  0.000  0.000  0.000  0.000  0.000  0.000  0.000  0.000  0.000  0.000  0.000  0.000  0.051
   27  0.000  0.000  0.050  0.001  0.000  0.000  0.000  0.000  0.000  0.000  0.000  0.000  0.000  0.000  0.000  0.000  0.051
   28  0.000  0.000  0.050  0.001  0.000  0.000  0.000  0.000  0.000  0.000  0.000  0.000  0.000  0.000  0.000  0.000  0.051
   29  0.000  0.000  0.050  0.001  0.000  0.000  0.000  0.000  0.000  0.000  0.000  0.000  0.000  0.000  0.000  0.000  0.051
   30  0.000  0.000  0.050  0.001  0.000  0.000  0.000  0.000  0.000  0.000  0.000  0.000  0.000  0.000  0.000  0.000  0.051
   31  0.000  0.000  0.050  0.001  0.000  0.000  0.000  0.000  0.000  0.000  0.000  0.000  0.000  0.000  0.000  0.000  0.051
   32  0.000  0.000  0.050  0.001  0.000  0.000  0.000  0.000  0.000  0.000  0.000  0.000  0.000  0.000  0.000  0.000  0.051
   33  0.000  0.000  0.007  0.014  0.000  0.000  0.000  0.000  0.000  0.000  0.000  0.000  0.000  0.000  0.000  0.000  0.021
   34  0.000  0.000  0.007  0.014  0.000  0.000  0.000  0.000  0.000  0.000  0.000  0.000  0.000  0.000  0.000  0.000  0.021
   35  0.000  0.000  0.007  0.014  0.000  0.000  0.000  0.000  0.000  0.000  0.000  0.000  0.000  0.000  0.000  0.000  0.021
   36  0.000  0.000  0.007  0.014  0.000  0.000  0.000  0.000  0.000  0.000  0.000  0.000  0.000  0.000  0.000  0.000  0.021
   37  0.000  0.000  0.000  0.025  0.000  0.000  0.000  0.000  0.000  0.000  0.000  0.000  0.000  0.000  0.000  0.000  0.025
   38  0.000  0.000  0.000  0.025  0.000  0.000  0.000  0.000  0.000  0.000  0.000  0.000  0.000  0.000  0.000  0.000  0.025
   39  0.000  0.000  0.000  0.025  0.000  0.000  0.000  0.000  0.000  0.000  0.000  0.000  0.000  0.000  0.000  0.000  0.025
   40  0.000  0.000  0.000  0.025  0.000  0.000  0.000  0.000  0.000  0.000  0.000  0.000  0.000  0.000  0.000  0.000  0.025
   41  0.000  0.000  0.000  0.000  0.000  0.000  0.000  0.001  0.000  0.000  0.000  0.000  0.000  0.000  0.000  0.001  0.003
   42  0.000  0.000  0.000  0.000  0.000  0.000  0.000  0.001  0.000  0.000  0.000  0.000  0.000  0.000  0.000  0.001  0.003
   43  0.000  0.000  0.000  0.000  0.000  0.000  0.000  0.001  0.000  0.000  0.000  0.000  0.000  0.000  0.000  0.001  0.003
   44  0.000  0.000  0.000  0.000  0.000  0.000  0.000  0.001  0.000  0.000  0.000  0.000  0.000  0.000  0.000  0.001  0.003
   45  0.000  0.000  0.000  0.000  0.000  0.000  0.001  0.001  0.001  0.000  0.000  0.000  0.000  0.000  0.000  0.001  0.003
   46  0.000  0.000  0.000  0.000  0.000  0.000  0.001  0.001  0.001  0.000  0.000  0.000  0.000  0.000  0.000  0.001  0.003
   47  0.000  0.000  0.000  0.000  0.000  0.000  0.001  0.001  0.001  0.000  0.000  0.000  0.000  0.000  0.000  0.001  0.003
   48  0.000  0.000  0.000  0.000  0.000  0.000  0.001  0.001  0.001  0.000  0.000  0.000  0.000  0.000  0.000  0.001  0.003
tot    0.004  0.000  0.517  0.305  0.000  0.000  0.002  0.009  0.004  0.000  0.000  0.000  0.000  0.000  0.000  0.005  0.847
```

In LAK, on a 5×4×2 mesh, the highest filled level is at -2.8216 eV. The settings and the last cycles are below, and then, as a sample of VASP's projections, those of the highest filled band at the first k-point. The atoms are 40 F, 8 V, in that order.

```
ENCUT = 500
ISMEAR = 0
SIGMA = 0.03
METAGGA = LAK
LORBIT = 1
RWIGS = 0.85 1.45

       N       E                     dE             d eps       ncg     rms          rms(c)
DAV:   6    -0.222731965616E+03    0.62683E-03   -0.76579E-03 16024   0.508E-01    0.120E-01
DAV:   7    -0.222731939668E+03    0.25948E-04   -0.45437E-04 11384   0.357E-01
   1 F= -.22273194E+03 E0= -.22273194E+03  d E =-.223802E-39

band   192 # energy   -2.84277078 # occ.  2.00000000
ion      s     py     pz     px    dxy    dyz    dz2    dxz  x2-y2  fy3x2   fxyz   fyz2    fz3   fxz2   fzx2    fx3    tot
    1  0.000  0.000  0.005  0.002  0.000  0.000  0.000  0.000  0.000  0.000  0.000  0.000  0.000  0.000  0.000  0.000  0.007
    2  0.000  0.000  0.005  0.002  0.000  0.000  0.000  0.000  0.000  0.000  0.000  0.000  0.000  0.000  0.000  0.000  0.007
    3  0.000  0.000  0.005  0.002  0.000  0.000  0.000  0.000  0.000  0.000  0.000  0.000  0.000  0.000  0.000  0.000  0.007
    4  0.000  0.000  0.005  0.002  0.000  0.000  0.000  0.000  0.000  0.000  0.000  0.000  0.000  0.000  0.000  0.000  0.007
    5  0.000  0.000  0.005  0.002  0.000  0.000  0.000  0.000  0.000  0.000  0.000  0.000  0.000  0.000  0.000  0.000  0.007
    6  0.000  0.000  0.005  0.002  0.000  0.000  0.000  0.000  0.000  0.000  0.000  0.000  0.000  0.000  0.000  0.000  0.007
    7  0.000  0.000  0.005  0.002  0.000  0.000  0.000  0.000  0.000  0.000  0.000  0.000  0.000  0.000  0.000  0.000  0.007
    8  0.000  0.000  0.005  0.002  0.000  0.000  0.000  0.000  0.000  0.000  0.000  0.000  0.000  0.000  0.000  0.000  0.007
    9  0.000  0.000  0.010  0.007  0.000  0.000  0.000  0.000  0.000  0.000  0.000  0.000  0.000  0.000  0.000  0.000  0.017
   10  0.000  0.000  0.010  0.007  0.000  0.000  0.000  0.000  0.000  0.000  0.000  0.000  0.000  0.000  0.000  0.000  0.017
   11  0.000  0.000  0.010  0.007  0.000  0.000  0.000  0.000  0.000  0.000  0.000  0.000  0.000  0.000  0.000  0.000  0.017
   12  0.000  0.000  0.010  0.007  0.000  0.000  0.000  0.000  0.000  0.000  0.000  0.000  0.000  0.000  0.000  0.000  0.017
   13  0.000  0.000  0.000  0.020  0.000  0.000  0.000  0.000  0.000  0.000  0.000  0.000  0.000  0.000  0.000  0.000  0.021
   14  0.000  0.000  0.000  0.020  0.000  0.000  0.000  0.000  0.000  0.000  0.000  0.000  0.000  0.000  0.000  0.000  0.021
   15  0.000  0.000  0.000  0.020  0.000  0.000  0.000  0.000  0.000  0.000  0.000  0.000  0.000  0.000  0.000  0.000  0.021
   16  0.000  0.000  0.000  0.020  0.000  0.000  0.000  0.000  0.000  0.000  0.000  0.000  0.000  0.000  0.000  0.000  0.021
   17  0.000  0.000  0.001  0.002  0.000  0.000  0.000  0.000  0.000  0.000  0.000  0.000  0.000  0.000  0.000  0.000  0.003
   18  0.000  0.000  0.001  0.002  0.000  0.000  0.000  0.000  0.000  0.000  0.000  0.000  0.000  0.000  0.000  0.000  0.003
   19  0.000  0.000  0.001  0.002  0.000  0.000  0.000  0.000  0.000  0.000  0.000  0.000  0.000  0.000  0.000  0.000  0.003
   20  0.000  0.000  0.001  0.002  0.000  0.000  0.000  0.000  0.000  0.000  0.000  0.000  0.000  0.000  0.000  0.000  0.003
   21  0.000  0.000  0.001  0.002  0.000  0.000  0.000  0.000  0.000  0.000  0.000  0.000  0.000  0.000  0.000  0.000  0.003
   22  0.000  0.000  0.001  0.002  0.000  0.000  0.000  0.000  0.000  0.000  0.000  0.000  0.000  0.000  0.000  0.000  0.003
   23  0.000  0.000  0.001  0.002  0.000  0.000  0.000  0.000  0.000  0.000  0.000  0.000  0.000  0.000  0.000  0.000  0.003
   24  0.000  0.000  0.001  0.002  0.000  0.000  0.000  0.000  0.000  0.000  0.000  0.000  0.000  0.000  0.000  0.000  0.003
   25  0.000  0.000  0.049  0.001  0.000  0.000  0.000  0.000  0.000  0.000  0.000  0.000  0.000  0.000  0.000  0.000  0.050
   26  0.000  0.000  0.049  0.001  0.000  0.000  0.000  0.000  0.000  0.000  0.000  0.000  0.000  0.000  0.000  0.000  0.050
   27  0.000  0.000  0.049  0.001  0.000  0.000  0.000  0.000  0.000  0.000  0.000  0.000  0.000  0.000  0.000  0.000  0.050
   28  0.000  0.000  0.049  0.001  0.000  0.000  0.000  0.000  0.000  0.000  0.000  0.000  0.000  0.000  0.000  0.000  0.050
   29  0.000  0.000  0.049  0.001  0.000  0.000  0.000  0.000  0.000  0.000  0.000  0.000  0.000  0.000  0.000  0.000  0.050
   30  0.000  0.000  0.049  0.001  0.000  0.000  0.000  0.000  0.000  0.000  0.000  0.000  0.000  0.000  0.000  0.000  0.050
   31  0.000  0.000  0.049  0.001  0.000  0.000  0.000  0.000  0.000  0.000  0.000  0.000  0.000  0.000  0.000  0.000  0.050
   32  0.000  0.000  0.049  0.001  0.000  0.000  0.000  0.000  0.000  0.000  0.000  0.000  0.000  0.000  0.000  0.000  0.050
   33  0.000  0.000  0.007  0.014  0.000  0.000  0.000  0.000  0.000  0.000  0.000  0.000  0.000  0.000  0.000  0.000  0.021
   34  0.000  0.000  0.007  0.014  0.000  0.000  0.000  0.000  0.000  0.000  0.000  0.000  0.000  0.000  0.000  0.000  0.021
   35  0.000  0.000  0.007  0.014  0.000  0.000  0.000  0.000  0.000  0.000  0.000  0.000  0.000  0.000  0.000  0.000  0.021
   36  0.000  0.000  0.007  0.014  0.000  0.000  0.000  0.000  0.000  0.000  0.000  0.000  0.000  0.000  0.000  0.000  0.021
   37  0.000  0.000  0.000  0.025  0.000  0.000  0.000  0.000  0.000  0.000  0.000  0.000  0.000  0.000  0.000  0.000  0.026
   38  0.000  0.000  0.000  0.025  0.000  0.000  0.000  0.000  0.000  0.000  0.000  0.000  0.000  0.000  0.000  0.000  0.026
   39  0.000  0.000  0.000  0.025  0.000  0.000  0.000  0.000  0.000  0.000  0.000  0.000  0.000  0.000  0.000  0.000  0.026
   40  0.000  0.000  0.000  0.025  0.000  0.000  0.000  0.000  0.000  0.000  0.000  0.000  0.000  0.000  0.000  0.000  0.026
   41  0.000  0.000  0.000  0.000  0.000  0.000  0.000  0.001  0.000  0.000  0.000  0.000  0.000  0.000  0.000  0.001  0.003
   42  0.000  0.000  0.000  0.000  0.000  0.000  0.000  0.001  0.000  0.000  0.000  0.000  0.000  0.000  0.000  0.001  0.003
   43  0.000  0.000  0.000  0.000  0.000  0.000  0.000  0.001  0.000  0.000  0.000  0.000  0.000  0.000  0.000  0.001  0.003
   44  0.000  0.000  0.000  0.000  0.000  0.000  0.000  0.001  0.000  0.000  0.000  0.000  0.000  0.000  0.000  0.001  0.003
   45  0.000  0.000  0.000  0.000  0.000  0.000  0.001  0.001  0.001  0.000  0.000  0.000  0.000  0.000  0.000  0.001  0.003
   46  0.000  0.000  0.000  0.000  0.000  0.000  0.001  0.001  0.001  0.000  0.000  0.000  0.000  0.000  0.000  0.001  0.003
   47  0.000  0.000  0.000  0.000  0.000  0.000  0.001  0.001  0.001  0.000  0.000  0.000  0.000  0.000  0.000  0.001  0.003
   48  0.000  0.000  0.000  0.000  0.000  0.000  0.001  0.001  0.001  0.000  0.000  0.000  0.000  0.000  0.000  0.001  0.003
tot    0.004  0.000  0.512  0.309  0.000  0.000  0.002  0.009  0.004  0.000  0.000  0.000  0.000  0.000  0.000  0.005  0.846
```

The filled states of r²SCAN, per eV and atom, summed from VASP's projections with a Gaussian of standard deviation 0.15 eV, and the two spectra in barns per eV and atom, are below. Rows with next to no filled states are left out.

| Binding energy (eV) | F s | F p | V s | V p | V d | V f | At 1.5 keV | At 6 keV |
| --- | --- | --- | --- | --- | --- | --- | --- | --- |
| -0.4 | 0.000 | 0.004 | 0.000 | 0.000 | 0.000 | 0.000 | 10.4 | 0.0601 |
| -0.2 | 0.000 | 0.099 | 0.000 | 0.001 | 0.001 | 0.001 | 39.4 | 0.227 |
| 0.0 | 0.000 | 0.611 | 0.000 | 0.004 | 0.007 | 0.006 | 90.4 | 0.517 |
| 0.2 | 0.001 | 1.052 | 0.000 | 0.005 | 0.010 | 0.016 | 139 | 0.791 |
| 0.4 | 0.000 | 1.098 | 0.000 | 0.004 | 0.009 | 0.037 | 170 | 0.963 |
| 0.6 | 0.000 | 1.269 | 0.000 | 0.007 | 0.011 | 0.058 | 190 | 1.1 |
| 0.8 | 0.001 | 1.324 | 0.001 | 0.015 | 0.012 | 0.067 | 203 | 1.21 |
| 1.0 | 0.001 | 1.390 | 0.001 | 0.022 | 0.014 | 0.074 | 198 | 1.23 |
| 1.2 | 0.001 | 1.048 | 0.001 | 0.023 | 0.013 | 0.056 | 169 | 1.11 |
| 1.4 | 0.002 | 0.597 | 0.002 | 0.026 | 0.012 | 0.027 | 139 | 1.03 |
| 1.6 | 0.004 | 0.599 | 0.002 | 0.047 | 0.019 | 0.018 | 134 | 1.13 |
| 1.8 | 0.005 | 0.702 | 0.002 | 0.066 | 0.022 | 0.017 | 147 | 1.37 |
| 2.0 | 0.006 | 0.696 | 0.007 | 0.078 | 0.023 | 0.014 | 160 | 1.66 |
| 2.2 | 0.006 | 0.672 | 0.017 | 0.084 | 0.028 | 0.013 | 164 | 1.94 |
| 2.4 | 0.006 | 0.574 | 0.030 | 0.058 | 0.048 | 0.011 | 166 | 2.17 |
| 2.6 | 0.007 | 0.651 | 0.044 | 0.034 | 0.125 | 0.012 | 173 | 2.29 |
| 2.8 | 0.006 | 0.726 | 0.034 | 0.024 | 0.194 | 0.012 | 181 | 2.23 |
| 3.0 | 0.007 | 0.737 | 0.027 | 0.024 | 0.224 | 0.010 | 189 | 2.13 |
| 3.2 | 0.009 | 0.802 | 0.029 | 0.026 | 0.266 | 0.008 | 192 | 2.08 |
| 3.4 | 0.009 | 0.726 | 0.026 | 0.018 | 0.260 | 0.006 | 183 | 1.91 |
| 3.6 | 0.009 | 0.623 | 0.018 | 0.012 | 0.258 | 0.004 | 161 | 1.62 |
| 3.8 | 0.009 | 0.522 | 0.011 | 0.010 | 0.248 | 0.003 | 133 | 1.29 |
| 4.0 | 0.005 | 0.284 | 0.009 | 0.004 | 0.145 | 0.001 | 111 | 1.11 |
| 4.2 | 0.006 | 0.431 | 0.020 | 0.004 | 0.237 | 0.001 | 101 | 1.03 |
| 4.4 | 0.005 | 0.342 | 0.012 | 0.002 | 0.198 | 0.000 | 77.3 | 0.782 |
| 4.6 | 0.001 | 0.068 | 0.002 | 0.000 | 0.041 | 0.000 | 38.5 | 0.375 |
| 4.8 | 0.000 | 0.003 | 0.000 | 0.000 | 0.002 | 0.000 | 11.2 | 0.105 |
| 20.4 | 0.002 | 0.000 | 0.000 | 0.000 | 0.000 | 0.000 | 85.9 | 1.81 |
| 20.6 | 0.064 | 0.000 | 0.000 | 0.006 | 0.001 | 0.003 | 361 | 7.59 |
| 20.8 | 0.527 | 0.002 | 0.000 | 0.044 | 0.006 | 0.020 | 892 | 18.8 |
| 21.0 | 1.174 | 0.003 | 0.001 | 0.080 | 0.019 | 0.041 | 1360 | 28.7 |
| 21.2 | 0.911 | 0.002 | 0.002 | 0.047 | 0.025 | 0.026 | 1490 | 31.5 |
| 21.4 | 0.793 | 0.005 | 0.005 | 0.030 | 0.076 | 0.012 | 1560 | 32.9 |
| 21.6 | 1.317 | 0.009 | 0.013 | 0.055 | 0.134 | 0.021 | 1680 | 35.7 |
| 21.8 | 1.060 | 0.007 | 0.036 | 0.041 | 0.075 | 0.022 | 1530 | 32.7 |
| 22.0 | 0.651 | 0.004 | 0.053 | 0.013 | 0.017 | 0.013 | 1060 | 23.1 |
| 22.2 | 0.279 | 0.002 | 0.029 | 0.002 | 0.002 | 0.004 | 559 | 12.3 |
| 22.4 | 0.044 | 0.000 | 0.005 | 0.000 | 0.000 | 0.001 | 210 | 4.66 |
| 22.6 | 0.002 | 0.000 | 0.000 | 0.000 | 0.000 | 0.000 | 51.4 | 1.15 |

The peaks at 1.5 keV are below. A peak's place in LAK is the energy that has the same share of the electrons above it.

| Phase | Binding energy (eV) | In LAK (eV) | Height (b/eV per atom) | Made of |
| --- | --- | --- | --- | --- |
| VF5 | 0.9 ± <0.1 | 0.9 | 204 | F p 94% |
| VF5 | 3.2 ± <0.1 | 3.2 | 192 | F p 58%, V d 19%, V s 10% |
| VF5 | 21.6 ± 0.6 | 22.2 | 1680 | F s 97% |

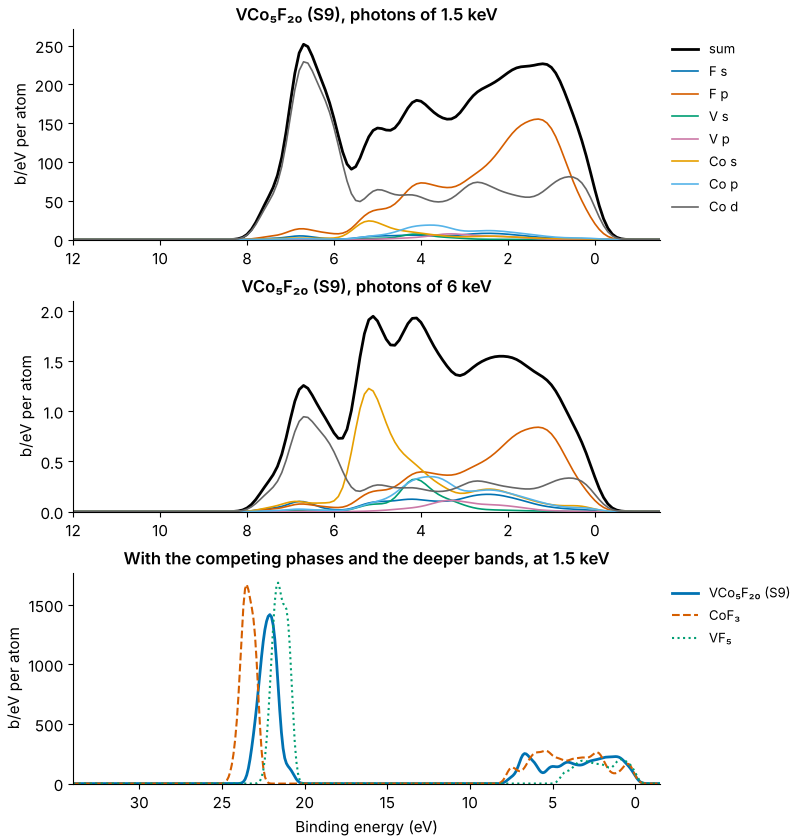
The valence photoemission of VCo5F20 (S9) in r²SCAN+U (with no U in CoF3) without spin–orbit coupling, by orbital at two photon energies, and beside its competing phases. Each crystal's energies are counted from its own valence top, or Fermi level if it has no gap, and lines are drawn 0.6 eV wide. The first two panels are scaled to the upper band, so a deeper peak may run off them.

### Wall times

Each is the whole time from the start to the converged result. Like runs can differ several times over from one machine to another.

```
VASP, r²SCAN+U, valence states, VCo5F20 (S9), 26 atoms, 500 eV, 6×5×3 k-points: 110.6 min on 16 virtual CPU cores (Intel(R) Xeon(R) Processor @ 2.80GHz)
VASP, LAK+U, valence states, VCo5F20 (S9), 26 atoms, 500 eV, 6×5×3 k-points: 29.1 min on 16 virtual CPU cores (Intel(R) Xeon(R) Processor)
VASP, r²SCAN, valence states, CoF3, 8 atoms, 500 eV, 9×11×9 k-points: 19.0 min on 16 virtual CPU cores (AMD EPYC)
VASP, LAK, valence states, CoF3, 8 atoms, 500 eV, 9×11×9 k-points: 23.6 min on 16 virtual CPU cores (Intel(R) Xeon(R) Processor @ 2.80GHz)
VASP, r²SCAN, valence states, VF5, 48 atoms, 500 eV, 5×4×2 k-points: 17.2 min on 16 virtual CPU cores (AMD EPYC)
VASP, LAK, valence states, VF5, 48 atoms, 500 eV, 5×4×2 k-points: 37.0 min on 16 virtual CPU cores (AMD EPYC)
```

